# Simulated properties of Na4MnSiPt2Pb4CSeF36, polymorph S167

The nominal charges in Na4MnSiPt2Pb4CSeF36 are Na +1, Mn +4, Si +4, Pt +4, Pb +2, C +4, Se +4 and F -1. A structure search gave the polymorphs and their orderings their names. “The learned potential” is the interatomic potential of that search. Our DFT code, like VASP, is a plane-wave DFT code. r²SCAN+EpsX is a hybrid whose share of exact exchange is set by the crystal's calculated ε∞. These logs supplement a report on the compound, whose other calculations supply the inputs that aren't derived here.

S167, an ordered state, as relaxed in r²SCAN+rVV10 with no U, in fractional coordinates:
P1; a 9.442, b 9.681, c 9.765, α 114.2, β 99.5, γ 112.1
Na 0.350 0.441 0.234
Na 0.770 0.697 0.529
Na 0.029 0.585 0.184
Na 0.255 0.972 0.828
Mn 0.948 0.652 0.814
Si 0.676 0.324 0.184
Pt 0.081 0.212 0.807
Pt 0.445 0.810 0.576
Pb 0.021 0.382 0.482
Pb 0.461 0.572 0.785
Pb 0.910 0.053 0.035
Pb 0.692 0.261 0.791
C 0.314 0.039 0.306
Se 0.700 0.867 0.261
F 0.080 0.878 0.970
F 0.611 0.942 0.520
F 0.688 0.416 0.065
F 0.686 0.239 0.300
F 0.347 0.931 0.198
F 0.099 0.329 0.249
F 0.808 0.427 0.654
F 0.759 0.752 0.114
F 0.275 0.434 0.887
F 0.285 0.690 0.356
F 0.602 0.924 0.794
F 0.892 0.992 0.742
F 0.164 0.080 0.673
F 0.501 0.624 0.507
F 0.116 0.610 0.828
F 0.525 0.665 0.195
F 0.994 0.711 0.667
F 0.825 0.826 0.387
F 0.394 0.998 0.656
F 0.195 0.195 0.982
F 0.174 0.946 0.316
F 0.295 0.146 0.262
F 0.492 0.157 0.046
F 0.592 0.436 0.286
F 0.773 0.223 0.079
F 0.871 0.500 0.318
F 0.775 0.695 0.789
F 0.910 0.070 0.292
F 0.905 0.589 0.961
F 0.589 0.874 0.089
F 0.436 0.131 0.449
F 0.530 0.372 0.768
F 0.997 0.340 0.955
F 0.279 0.691 0.642
F 0.957 0.221 0.635
F 0.249 0.358 0.555
Na has 4 or 6 F at 2.22–2.57 Å; Mn has 6 F at 1.78–1.84 Å; Si has 6 F at 1.66–1.73 Å; Pt has 6 F at 1.91–1.98 Å; Pb has 3 to 6 F at 2.21–2.76 Å (uncounted ones from 2.70); Se has 5 F at 1.73–2.07 Å; C has 4 F at 1.32–1.33 Å.
By those neighbours, the Na polyhedra share corners and edges with one another and form chains; no two Mn share an anion; no two Si share an anion; no two Pt share an anion; the Pb polyhedra share corners and edges with one another and form isolated groups; no two Se share an anion; no two C share an anion. All the bonds between cations and anions together form isolated groups and a three-dimensional network.

A calculation below may use another cell or other axes, or relax the structure again.

## Magnetism of Na4MnSiPt2Pb4CSeF36, polymorph S167

These runs look for the magnetic ground state. They fix a Hubbard U, try several fillings of the open shells, and go on to compare spin orders where there are any to compare.

Starting structure, polymorph S167, as r²SCAN+rVV10 relaxed it
atoms  volume (Å³ an atom)
50     13.964

Our DFT code, linear response in r²SCAN+U, polymorph S167, in a first state, with U in = Mn 4.0 eV, Pt 4.0 eV, cell repeated 1×1×1
Crystal: 50 atoms, lattice volume = 698.224 Å³
Mn (atom 42 and its equivalents): n₀ = 4.7152, χ₀ = -0.2706 eV⁻¹, χ = -0.1085 eV⁻¹, U = 5.523 eV
Pt (atom 44 and its equivalents): n₀ = 7.6519, χ₀ = -0.1871 eV⁻¹, χ = -0.1147 eV⁻¹, U = 3.378 eV
Pt (atom 45 and its equivalents): n₀ = 7.6593, χ₀ = -0.1849 eV⁻¹, χ = -0.1139 eV⁻¹, U = 3.375 eV

Our DFT code, linear response in r²SCAN+U, polymorph S167, in the lowest state of the search below, with U in = Mn 5.52 eV, Pt 3.38 eV, cell repeated 1×1×1
Crystal: 50 atoms, lattice volume = 698.224 Å³
Mn (atom 42 and its equivalents): n₀ = 4.6827, χ₀ = -0.2552 eV⁻¹, χ = -0.1053 eV⁻¹, U = 5.577 eV
Pt (atom 44 and its equivalents): n₀ = 7.6547, χ₀ = -0.1876 eV⁻¹, χ = -0.1151 eV⁻¹, U = 3.358 eV
Pt (atom 45 and its equivalents): n₀ = 7.6622, χ₀ = -0.1853 eV⁻¹, χ = -0.1143 eV⁻¹, U = 3.354 eV

U by element, polymorph S167. The U used comes from the state before the last search, as the mean over that element's sites, and the last column is how far it moves when recalculated in that search's lowest state
element  U used (eV)  from             change (eV)
Mn       5.52         linear response  0.06
Pt       3.38         linear response  -0.02

Occupation-matrix control in r²SCAN+U, polymorph S167, Mn with 3 electrons: 12 of 12 starts converged, and the lowest 10 end within 1 meV an ion of each other
above lowest (eV an ion)  gap (eV)  moments (μB)
0.0000                    2.37      Mn +2.63 Pt -0.00,+0.00

Occupation-matrix control in r²SCAN+U, polymorph S167, Pt with 6 electrons: 9 of 9 starts converged, and the lowest 9 end within 1 meV an ion of each other
above lowest (eV an ion)  gap (eV)  moments (μB)
0.0000                    2.37      Mn +2.63 Pt -0.00,+0.00

U-ramping in r²SCAN+U, polymorph S167
share of U  E (eV)         gap (eV)
0           -118152.10947  2.528
0.1         -118151.40065  2.554
0.2         -118150.69553  2.568
0.4         -118149.29666  2.563
0.6         -118147.91348  2.523
0.8         -118146.54667  2.458
1           -118145.19704  2.371

The routes to the ground state at that U, polymorph S167. Each is named for its start, which the run is free to leave. The fillings tried have the nominal charge's count of electrons, or one within an electron of it. Where none of them beat the state that the search began with, an element's lowest filling is that state's
route                          E (eV)         gap (eV)  moments (μB)
lowest of all                  -118145.19705  2.367     Mn +2.63 Pt -0.00,+0.00
each element's lowest filling  -118145.19705  2.366     Mn +2.63 Pt -0.00,+0.00
Our code's search              -118145.19705  2.367     Mn +2.63 Pt -0.00,+0.00
U-ramping                      -118145.19704  2.371     Mn +2.63 Pt -0.00,+0.00

The state that goes on, after relaxation of the cell and atoms in r²SCAN+U+D4, polymorph S167
state      atoms  volume (Å³ an atom)  space group  E (eV)         gap (eV)  moments (μB)
filling 1  50     14.313               P1           -118147.63128  2.284     Mn +2.67 Pt -0.00,+0.00

The primitive cell to which the supercells and wavevectors below refer, and its spins, polymorph S167
a =   9.4861   0.0259  -0.0146  (Å; length 9.486)
b =  -3.6753   9.0619   0.0399  (Å; length 9.779)
c =  -1.5961  -5.0678   8.2996  (Å; length 9.855)
element  fractional position   moment (μB)
Mn       0.9480 0.6524 0.8140  +2.67

Collinear spin orders in r²SCAN+U, polymorph S167: the lowest 7 of 7, each against parallel spins in its own supercell (rows of the matrix on the primitive cell)
supercell    spins  above parallel (meV a primitive cell)  gap (eV)
110/020/001  ud     -0.002                                 2.30
101/011/002  ud     -0.002                                 2.30
200/010/001  ud     -0.002                                 2.29
101/010/002  ud     -0.002                                 2.29
100/010/002  ud     0.000                                  2.29
100/011/002  ud     0.000                                  2.29
100/020/001  ud     0.000                                  2.29

The order that is called the lowest from here on, polymorph S167
uu in 100/010/002
It lies 0.002 meV a primitive cell above ud in 110/020/001, and is taken because a near-tie goes to the earlier supercell in a fixed list, and to parallel spins.

Heisenberg fit, E = −Σ J s·s′ over pairs of unit spins within 15.18 Å, polymorph S167: 7 orders, rms energy 0.002 meV, rms miss of an order that is left out 0.001 meV
pair   distance (Å)  pairs a cell  J (meV)         error (meV)
Mn–Mn  9.49–9.49     1             not determined
Mn–Mn  9.78–9.78     1             not determined
Mn–Mn  9.85–9.85     1             not determined
Mn–Mn  10.16–10.16   1             not determined
Mn–Mn  10.64–10.64   1             not determined
Mn–Mn  10.79–10.79   1             not determined
Mn–Mn  12.50–12.50   1             not determined
Mn–Mn  14.76–14.76   1             not determined

Our DFT code, HSE06, polymorph S167, the lowest order, run in supercell 100/010/002
Crystal: 100 atoms, lattice volume = 1431.341 Å³
Magnetization: 6.0000 μB (422.0000 up, 416.0000 down)
Absolute magnetization: 6.7428 μB (∫|ρ↑−ρ↓|, with the PAW one-centre terms)
E sigma→0 (E₀):  -235993.724312 eV

Our DFT code, HSE06, polymorph S167, a rival (ud in 100/010/002), run in supercell 100/010/002
Crystal: 100 atoms, lattice volume = 1431.341 Å³
Magnetization: 0.0000 μB (419.0000 up, 419.0000 down)
Absolute magnetization: 6.7424 μB (∫|ρ↑−ρ↓|, with the PAW one-centre terms)
E sigma→0 (E₀):  -235993.724312 eV

That rival above the lowest order, polymorph S167. It is the closest among the orders that fit one supercell with the lowest, kept their moments before the hybrid and differ from it in the fitted pairs' alignments. The hybrid's difference is rounded to a hundredth of a meV
functional  meV a primitive cell
r²SCAN+U    0.000
HSE06       -0.000
other orders that lie below that rival in r²SCAN+U and weren't run in HSE06: 4, the nearest within 0.002 meV of the lowest

No Monte Carlo for polymorph S167, as the fit doesn't determine the couplings: the orders' rms energy is under a tenth of a meV
range of the orders' energies, a spin, over k_B (K): 0.0307

The lowest order after its own relaxation in r²SCAN+U+D4, polymorph S167. A supercell has its own k-mesh, so this energy doesn't compare with the primitive cell's
state         atoms  volume (Å³ an atom)  space group  E (eV)         gap (eV)  moments (μB)
lowest order  100    14.313               P1           -236295.26287  2.287     Mn +2.67,+2.67 Pt -0.00,+0.00,-0.00,+0.00



Our DFT code, the lowest of the runs with spin–orbit coupling, polymorph S167. Fully relativistic potentials give this energy a zero of its own.
r²SCAN+U gives a shell that isn't half full too little orbital moment, in an f shell by several times, so its orbital and total moments here are unreliable
Magnetization: |M| = 5.9977 μB,  M = (+5.8687, +0.0281, +1.2368) μB
E sigma→0 (E₀):  -235908.971901 eV
--- Hubbard shell moments (per corrected site; Tr N in electrons; μ in μ_B) ---
  shell 0 (Mn): Tr N=4.6778  μ_S=(+2.9972, +0.0147, +0.6319)  μ_L=(-0.0191, +0.0006, -0.0040)  μ=(+2.9781, +0.0153, +0.6279)
  shell 1 (Pt): Tr N=7.6163  μ_S=(-0.0001, +0.0000, -0.0000)  μ_L=(-0.0001, -0.0000, -0.0001)  μ=(-0.0001, -0.0000, -0.0001)
  shell 2 (Pt): Tr N=7.6229  μ_S=(+0.0001, +0.0000, +0.0000)  μ_L=(+0.0001, -0.0000, +0.0000)  μ=(+0.0002, +0.0000, +0.0001)
  shell 3 (Mn): Tr N=4.6778  μ_S=(+2.9972, +0.0147, +0.6319)  μ_L=(-0.0191, +0.0006, -0.0040)  μ=(+2.9781, +0.0153, +0.6279)
  shell 4 (Pt): Tr N=7.6163  μ_S=(-0.0001, +0.0000, -0.0000)  μ_L=(-0.0001, -0.0000, -0.0001)  μ=(-0.0001, -0.0000, -0.0001)
  (the other shells' lines are left out)

Our DFT code, high-frequency dielectric tensor by linear response in HSE06, polymorph S167, and the hybrid's share of exact exchange
  2.354    0.028    0.004
  0.028    2.435   -0.018
  0.004   -0.018    2.328
3 / trace = 3 / 7.116 = 0.422

On the structure relaxed in r2SCAN+EpsX+D4, polymorph S167 (100 atoms, P1, 14.17 Å³ an atom). The gaps are between the points of a coarse k-mesh, and so are upper limits
method and order              E (eV)         gap (eV)  net moment (μB)  moments (μB)
r2SCAN+EpsX+D4, lowest order  -236185.69592  6.705     6.0              Mn +2.54,+2.54 Pt -0.00,+0.00,-0.00,+0.00
HSE06+D4, lowest order        -236003.52213  4.133     6.0              Mn +2.44,+2.44 Pt -0.00,+0.00,-0.00,+0.00

The lowest order's own cell after that relaxation, and its moments over 0.3 μB, polymorph S167
a =   9.4137  -0.0027  -0.0426  (Å; length 9.414)
b =  -3.6748   9.0901   0.0210  (Å; length 9.805)
c =   2.5527  -1.1118  16.5496  (Å; length 16.782)
element  fractional position   moment (μB)
Mn       0.5446 0.2466 0.4082  +2.54
Mn       0.0446 0.7466 0.9082  +2.54

### Limits

An order is the lowest only among the collinear ones that were tried, and on the one state of the open shells that they started from. Any temperature is for classical spins with fitted couplings. For an open f shell that isn't half filled, those leave out the shell's large anisotropy, and the temperature is no prediction.

## Thermal conductivity of the lattice of polymorph S167

The phonons here are calculated in the learned interatomic potential that was used for the structure search.

Phonons carry heat in two ways. Each mode travels as a particle until it is scattered, which gives κ = Σ c·v·v·τ/V from its heat capacity c, group velocity v and lifetime τ. Where branches lie closer together than their widths, heat also passes between them like a wave. That second part, the coherence, comes from the terms of the Green–Kubo formula that join two different branches at one wave vector, each weighted by a Lorentzian of their difference in frequency with the sum of their widths. It is negligible in simple crystals, but its share grows with temperature, and it can dominate in large or soft cells. Both need the modes' widths, and so the cubic part of the energy.

### Polymorph S167

The structure (50 atoms in the primitive cell) is at rest in the potential, and its harmonic constants come from a supercell of 400 atoms.

#### How anharmonic it is

Six supercells were drawn at each temperature from the harmonic phonons' own distribution of displacements, with zero-point motion and without modes under 0.3 THz. The measure is the rms of the force that the harmonic constants miss, over the rms of the whole force. Perturbation theory is taken here to be rough where that passes 0.4.

| T (K) | All atoms | C | F | Na | Si | Mn | Se | Pt | Pb |
| --- | --- | --- | --- | --- | --- | --- | --- | --- | --- |
| 100 | 0.317 | 0.237 | 0.388 | 0.417 | 0.202 | 0.186 | 0.226 | 0.186 | 0.255 |
| 300 | 0.780 | 0.387 | 0.815 | 0.978 | 0.350 | 0.211 | 0.352 | 0.231 | 0.472 |
| 600 | 0.986 | 0.785 | 0.983 | 0.995 | 0.575 | 0.335 | 0.619 | 0.389 | 0.999 |

#### Third-order force constants

Each atom of the primitive cell was moved by ±0.03 Å along each axis, together with each atom within 5.12 Å of it, in a supercell of 200 atoms. That took 72,216 supercells. From the force F on a third atom, Φ = −[F(+,+) − F(+,−) − F(−,+) + F(−,−)]/(4h²), where h is the step. The constants were kept for the 38,162 ordered sets of three atoms, the first in the primitive cell, that all lie within that range of one another. They should not depend on the order of the three, and averaging over the orders changed them by 0.48%. They should also sum to zero over any one atom, since moving the whole crystal costs nothing. The cut-off breaks that rule slightly, and restoring it changed them by 0.81%.

#### Widths

A mode decays into two others, or merges with one, at a rate given by the golden rule, and its width is that rate over 2π. The sum runs over a mesh of 80 wave vectors, of which 42 are distinct, with tetrahedra for the conservation of energy. Natural isotopes add a width that doesn't depend on temperature. Widths here are full widths in THz, and a lifetime is τ = 1/(2π × width). These are the optical modes at Γ. The rule fails for a mode that is wider than its frequency, and overstates the isotopes' width in a flat branch. No separate long-range electric term is added to the phonons, so the splitting of longitudinal from transverse optical modes is missing at Γ and rough near it.

| Mode | THz | Width at 100 K | 300 K | 600 K | From isotopes | Lifetime at 300 K (ps) |
| --- | --- | --- | --- | --- | --- | --- |
| 5 | 0.79 | 0.7129 | overdamped | overdamped | 0.0000 | overdamped |
| 6 | 0.84 | 0.5589 | overdamped | overdamped | 0.0000 | overdamped |
| 7 | 0.86 | 0.5759 | overdamped | overdamped | 0.0000 | overdamped |
| 8 | 0.96 | 0.5717 | overdamped | overdamped | 0.0000 | overdamped |
| 9 | 1.04 | 0.2596 | 0.7936 | overdamped | 0.0000 | 0.201 |
| 10 | 1.15 | 0.4254 | overdamped | overdamped | 0.0000 | overdamped |
| 11 | 1.27 | 0.4457 | overdamped | overdamped | 0.0000 | overdamped |
| 12 | 1.33 | 0.3005 | 0.9192 | overdamped | 0.0000 | 0.173 |
| 13 | 1.39 | 0.1969 | 0.6021 | 1.2070 | 0.0000 | 0.264 |
| 14 | 1.47 | 0.3294 | 1.0034 | overdamped | 0.0000 | 0.159 |
| 15 | 1.54 | 0.4039 | 1.2314 | overdamped | 0.0000 | 0.129 |
| 16 | 1.58 | 0.2395 | 0.7284 | 1.4592 | 0.0001 | 0.218 |
| 17 | 1.66 | 0.5459 | 1.6484 | overdamped | 0.0000 | 0.0965 |
| 18 | 1.69 | 0.2702 | 0.8240 | 1.6516 | 0.0001 | 0.193 |
| 19 | 1.75 | 0.3206 | 0.9823 | overdamped | 0.0001 | 0.162 |
| 20 | 1.76 | 0.3045 | 0.9275 | overdamped | 0.0000 | 0.172 |
| 21 | 1.82 | 0.6082 | overdamped | overdamped | 0.0000 | overdamped |
| 22 | 1.89 | 0.2855 | 0.8735 | 1.7513 | 0.0000 | 0.182 |
| 23 | 1.98 | 0.2193 | 0.6744 | 1.3534 | 0.0000 | 0.236 |
| 24 | 2.04 | 0.3507 | 1.0729 | overdamped | 0.0001 | 0.148 |
| 25 | 2.05 | 0.2725 | 0.8276 | 1.6578 | 0.0000 | 0.192 |
| 26 | 2.10 | 0.4253 | 1.2962 | overdamped | 0.0001 | 0.123 |
| 27 | 2.16 | 0.3861 | 1.1908 | overdamped | 0.0001 | 0.134 |
| 28 | 2.33 | 0.3669 | 1.1229 | 2.2525 | 0.0000 | 0.142 |
| 29 | 2.35 | 0.3600 | 1.1112 | 2.2320 | 0.0000 | 0.143 |
| 30 | 2.40 | 0.3332 | 1.0311 | 2.0703 | 0.0000 | 0.154 |
| 31 | 2.41 | 0.3531 | 1.0787 | 2.1630 | 0.0000 | 0.148 |
| 32 | 2.60 | 0.3508 | 1.0687 | 2.1420 | 0.0000 | 0.149 |
| 33 | 2.74 | 0.3382 | 1.0321 | 2.0693 | 0.0000 | 0.154 |
| 34 | 2.76 | 0.4049 | 1.2412 | 2.4893 | 0.0001 | 0.128 |
| 35 | 2.83 | 0.3298 | 1.0037 | 2.0120 | 0.0002 | 0.159 |
| 36 | 2.86 | 0.4453 | 1.3657 | 2.7392 | 0.0000 | 0.117 |
| 37 | 2.92 | 0.4780 | 1.4751 | overdamped | 0.0000 | 0.108 |
| 38 | 2.95 | 0.2806 | 0.8585 | 1.7221 | 0.0000 | 0.185 |
| 39 | 2.98 | 0.5439 | 1.6673 | overdamped | 0.0000 | 0.0955 |
| 40 | 3.06 | 0.2968 | 0.9193 | 1.8470 | 0.0001 | 0.173 |
| 41 | 3.13 | 0.5187 | 1.5658 | overdamped | 0.0000 | 0.102 |
| 42 | 3.25 | 0.2600 | 0.8014 | 1.6094 | 0.0000 | 0.199 |
| 43 | 3.28 | 0.2377 | 0.7291 | 1.4634 | 0.0000 | 0.218 |
| 44 | 3.32 | 0.2229 | 0.7142 | 1.4418 | 0.0000 | 0.223 |
| 45 | 3.39 | 0.2497 | 0.7650 | 1.5361 | 0.0001 | 0.208 |
| 46 | 3.57 | 0.3556 | 1.1031 | 2.2204 | 0.0000 | 0.144 |
| 47 | 3.61 | 0.2724 | 0.8548 | 1.7231 | 0.0001 | 0.186 |
| 48 | 3.75 | 0.3118 | 0.9756 | 1.9638 | 0.0000 | 0.163 |
| 49 | 3.88 | 0.2758 | 0.8487 | 1.7054 | 0.0001 | 0.188 |
| 50 | 3.92 | 0.2249 | 0.7102 | 1.4323 | 0.0000 | 0.224 |
| 51 | 3.94 | 0.5836 | 1.7968 | 3.6072 | 0.0000 | 0.0886 |
| 52 | 4.08 | 0.2373 | 0.7475 | 1.5065 | 0.0000 | 0.213 |
| 53 | 4.24 | 0.3507 | 1.0691 | 2.1441 | 0.0000 | 0.149 |
| 54 | 4.49 | 0.4898 | 1.5129 | 3.0405 | 0.0000 | 0.105 |
| 55 | 4.74 | 0.4160 | 1.3045 | 2.6273 | 0.0000 | 0.122 |
| 56 | 4.93 | 0.4689 | 1.4323 | 2.8736 | 0.0000 | 0.111 |
| 57 | 5.10 | 0.6566 | 1.9761 | 3.9593 | 0.0000 | 0.0805 |
| 58 | 5.31 | 0.4090 | 1.2062 | 2.4125 | 0.0006 | 0.132 |
| 59 | 5.41 | 0.5089 | 1.5288 | 3.0671 | 0.0000 | 0.104 |
| 60 | 5.53 | 0.3510 | 1.0572 | 2.1199 | 0.0000 | 0.151 |
| 61 | 5.61 | 0.5405 | 1.6294 | 3.2672 | 0.0000 | 0.0977 |
| 62 | 5.65 | 0.4612 | 1.4484 | 2.9223 | 0.0000 | 0.110 |
| 63 | 5.67 | 0.3563 | 1.0638 | 2.1312 | 0.0001 | 0.150 |
| 64 | 5.97 | 0.9168 | 2.7795 | 5.5683 | 0.0000 | 0.0573 |
| 65 | 6.11 | 0.5351 | 1.5924 | 3.1852 | 0.0000 | 0.0999 |
| 66 | 6.20 | 0.3919 | 1.1739 | 2.3502 | 0.0000 | 0.136 |
| 67 | 6.41 | 0.3104 | 0.9217 | 1.8442 | 0.0000 | 0.173 |
| 68 | 6.43 | 0.1659 | 0.4980 | 0.9986 | 0.0000 | 0.320 |
| 69 | 6.47 | 0.3089 | 0.8932 | 1.7833 | 0.0000 | 0.178 |
| 70 | 6.66 | 0.3517 | 1.0449 | 2.0935 | 0.0000 | 0.152 |
| 71 | 6.79 | 0.3126 | 0.8980 | 1.7920 | 0.0000 | 0.177 |
| 72 | 6.91 | 0.2808 | 0.8289 | 1.6581 | 0.0001 | 0.192 |
| 73 | 7.01 | 0.2352 | 0.7096 | 1.4241 | 0.0000 | 0.224 |
| 74 | 7.08 | 0.2812 | 0.8325 | 1.6668 | 0.0000 | 0.191 |
| 75 | 7.22 | 0.2148 | 0.6313 | 1.2622 | 0.0000 | 0.252 |
| 76 | 7.23 | 0.1959 | 0.5798 | 1.1599 | 0.0000 | 0.274 |
| 77 | 7.29 | 0.1791 | 0.5243 | 1.0491 | 0.0000 | 0.304 |
| 78 | 7.38 | 0.3090 | 0.8926 | 1.7813 | 0.0000 | 0.178 |
| 79 | 7.51 | 0.2110 | 0.6210 | 1.2421 | 0.0000 | 0.256 |
| 80 | 7.69 | 0.2103 | 0.6042 | 1.2063 | 0.0000 | 0.263 |
| 81 | 7.75 | 0.1788 | 0.5375 | 1.0830 | 0.0000 | 0.296 |
| 82 | 7.83 | 0.1383 | 0.4199 | 0.8505 | 0.0000 | 0.379 |
| 83 | 7.89 | 0.1869 | 0.5436 | 1.0875 | 0.0001 | 0.293 |
| 84 | 7.99 | 0.2457 | 0.7178 | 1.4422 | 0.0000 | 0.222 |
| 85 | 8.18 | 0.1279 | 0.3792 | 0.7669 | 0.0000 | 0.420 |
| 86 | 8.25 | 0.1665 | 0.4803 | 0.9599 | 0.0002 | 0.331 |
| 87 | 8.37 | 0.1808 | 0.5174 | 1.0324 | 0.0001 | 0.308 |
| 88 | 8.42 | 0.2102 | 0.5759 | 1.1424 | 0.0006 | 0.276 |
| 89 | 8.55 | 0.3093 | 0.8899 | 1.7811 | 0.0000 | 0.179 |
| 90 | 8.65 | 0.2295 | 0.6595 | 1.3177 | 0.0001 | 0.241 |
| 91 | 8.76 | 0.3678 | 1.0848 | 2.1721 | 0.0007 | 0.147 |
| 92 | 8.81 | 0.3580 | 1.0335 | 2.0645 | 0.0001 | 0.154 |
| 93 | 8.84 | 0.2522 | 0.7171 | 1.4337 | 0.0000 | 0.222 |
| 94 | 9.08 | 0.2186 | 0.6211 | 1.2417 | 0.0000 | 0.256 |
| 95 | 9.16 | 0.1574 | 0.4328 | 0.8608 | 0.0000 | 0.368 |
| 96 | 9.28 | 0.5194 | 1.4481 | 2.8840 | 0.0000 | 0.110 |
| 97 | 9.51 | 0.7977 | 2.2787 | 4.5380 | 0.0006 | 0.0698 |
| 98 | 9.52 | 0.4326 | 1.2179 | 2.4250 | 0.0002 | 0.131 |
| 99 | 9.75 | 0.4540 | 1.3093 | 2.6113 | 0.0074 | 0.121 |
| 100 | 9.82 | 0.2181 | 0.5844 | 1.1563 | 0.0000 | 0.272 |
| 101 | 10.33 | 0.3755 | 1.0453 | 2.0773 | 0.0064 | 0.151 |
| 102 | 10.53 | 0.3096 | 0.8313 | 1.6439 | 0.0000 | 0.191 |
| 103 | 10.62 | 0.1946 | 0.4965 | 0.9764 | 0.0000 | 0.321 |
| 104 | 11.06 | 0.2319 | 0.5981 | 1.1779 | 0.0001 | 0.266 |
| 105 | 11.48 | 0.2472 | 0.6550 | 1.2947 | 0.0000 | 0.243 |
| 106 | 11.79 | 0.0930 | 0.2471 | 0.4917 | 0.0000 | 0.644 |
| 107 | 12.03 | 0.1229 | 0.3379 | 0.6729 | 0.0000 | 0.471 |
| 108 | 12.29 | 0.1071 | 0.3132 | 0.6293 | 0.0001 | 0.508 |
| 109 | 12.66 | 0.1369 | 0.3698 | 0.7327 | 0.0000 | 0.430 |
| 110 | 13.01 | 0.0091 | 0.0271 | 0.0543 | 0.0000 | 5.88 |
| 111 | 13.20 | 0.2148 | 0.5664 | 1.1192 | 0.0000 | 0.281 |
| 112 | 13.34 | 0.0161 | 0.0427 | 0.0842 | 0.0000 | 3.73 |
| 113 | 14.12 | 0.1772 | 0.5288 | 1.0731 | 0.0000 | 0.301 |
| 114 | 14.22 | 0.3638 | 1.0482 | 2.0911 | 0.0005 | 0.152 |
| 115 | 14.42 | 0.3121 | 0.9099 | 1.8232 | 0.0000 | 0.175 |
| 116 | 14.53 | 0.1914 | 0.5705 | 1.1502 | 0.0000 | 0.279 |
| 117 | 14.90 | 0.2502 | 0.7303 | 1.4619 | 0.0093 | 0.215 |
| 118 | 15.12 | 0.2619 | 0.7687 | 1.5369 | 0.0000 | 0.207 |
| 119 | 15.21 | 0.2680 | 0.7772 | 1.5531 | 0.0000 | 0.205 |
| 120 | 15.43 | 0.1327 | 0.4100 | 0.8334 | 0.0005 | 0.388 |
| 121 | 16.28 | 0.2708 | 0.6516 | 1.2681 | 0.0074 | 0.242 |
| 122 | 16.57 | 0.8584 | 2.5749 | 5.1536 | 0.0000 | 0.0618 |
| 123 | 17.10 | 0.1476 | 0.4155 | 0.8272 | 0.0000 | 0.383 |
| 124 | 17.21 | 0.1569 | 0.4229 | 0.8359 | 0.0008 | 0.376 |
| 125 | 17.50 | 0.1083 | 0.3012 | 0.5983 | 0.0028 | 0.524 |
| 126 | 17.64 | 0.2527 | 0.6939 | 1.3744 | 0.0000 | 0.229 |
| 127 | 17.71 | 0.1579 | 0.4595 | 0.9177 | 0.0003 | 0.346 |
| 128 | 17.77 | 0.2282 | 0.6810 | 1.3630 | 0.0007 | 0.233 |
| 129 | 17.93 | 0.1306 | 0.3564 | 0.7051 | 0.0007 | 0.446 |
| 130 | 17.98 | 0.2266 | 0.6409 | 1.2726 | 0.0001 | 0.248 |
| 131 | 18.13 | 0.1249 | 0.3581 | 0.7127 | 0.0007 | 0.444 |
| 132 | 18.22 | 0.1537 | 0.4350 | 0.8642 | 0.0004 | 0.365 |
| 133 | 18.55 | 0.1503 | 0.4053 | 0.7990 | 0.0000 | 0.393 |
| 134 | 18.67 | 0.1203 | 0.3288 | 0.6497 | 0.0000 | 0.484 |
| 135 | 18.81 | 0.0561 | 0.1476 | 0.2928 | 0.0002 | 1.08 |
| 136 | 18.94 | 0.2097 | 0.5817 | 1.1517 | 0.0000 | 0.274 |
| 137 | 19.13 | 0.7483 | 2.2365 | 4.4796 | 0.0206 | 0.0705 |
| 138 | 19.14 | 0.6512 | 1.9582 | 3.9221 | 0.0000 | 0.0813 |
| 139 | 19.27 | 0.0967 | 0.2615 | 0.5221 | 0.0002 | 0.608 |
| 140 | 19.45 | 0.0541 | 0.1515 | 0.3001 | 0.0003 | 1.05 |
| 141 | 19.62 | 0.1332 | 0.3738 | 0.7411 | 0.0000 | 0.426 |
| 142 | 19.90 | 0.1595 | 0.3498 | 0.6700 | 0.0006 | 0.454 |
| 143 | 21.43 | 0.2495 | 0.6852 | 1.3549 | 0.0000 | 0.232 |
| 144 | 22.07 | 0.7642 | 1.5918 | 3.0015 | 0.0000 | 0.1000 |
| 145 | 23.02 | 0.2182 | 0.5115 | 0.9859 | 0.0000 | 0.311 |
| 146 | 23.53 | 0.6260 | 1.7998 | 3.5816 | 0.0000 | 0.0884 |
| 147 | 27.62 | 0.0013 | 0.0024 | 0.0048 | 0.0000 | 65.4 |
| 148 | 37.76 | 0.7240 | 2.1711 | 4.3731 | 0.0000 | 0.0733 |
| 149 | 38.43 | 0.8635 | 2.4211 | 4.7728 | 0.0000 | 0.0657 |
| 150 | 38.95 | 0.4362 | 1.2211 | 2.4057 | 0.0000 | 0.130 |

Over the whole mesh at 300 K, with the branches numbered by frequency and the means weighted by heat capacity:

| Branch | Mean THz | Heat capacity (kJ/(m³ K)) | Mean speed (km/s) | Mean width (THz) | Particle conductivity (mW/(m K)) |
| --- | --- | --- | --- | --- | --- |
| 1 | 0.29 | 10.2 | 1.955 | overdamped | 2.7 |
| 2 | 0.47 | 19.2 | 0.965 | overdamped | 1.5 |
| 3 | 0.62 | 19.2 | 0.735 | overdamped | 0.8 |
| 4 | 0.75 | 19.2 | 0.525 | overdamped | 0.3 |
| 5 | 0.84 | 19.4 | 0.505 | overdamped | 0.3 |
| 6 | 0.92 | 19.4 | 0.398 | overdamped | 0.2 |
| 7 | 0.99 | 19.4 | 0.404 | overdamped | 0.2 |
| 8 | 1.07 | 19.4 | 0.442 | overdamped | 0.2 |
| 9 | 1.13 | 19.4 | 0.337 | 1.0213 | 0.2 |
| 10 | 1.20 | 19.4 | 0.289 | 0.9935 | 0.1 |
| 11 | 1.27 | 19.4 | 0.318 | 1.0375 | 0.1 |
| 12 | 1.34 | 19.3 | 0.265 | 1.0173 | 0.1 |
| 13 | 1.40 | 19.3 | 0.281 | 0.9473 | 0.1 |
| 14 | 1.46 | 19.3 | 0.274 | 1.0082 | 0.1 |
| 15 | 1.52 | 19.3 | 0.272 | 1.0241 | 0.1 |
| 16 | 1.59 | 19.3 | 0.248 | 1.0791 | 0.1 |
| 17 | 1.64 | 19.3 | 0.236 | 1.1102 | 0.1 |
| 18 | 1.69 | 19.3 | 0.267 | 1.1105 | 0.1 |
| 19 | 1.74 | 19.3 | 0.199 | 1.0963 | 0.0 |
| 20 | 1.79 | 19.3 | 0.227 | 1.1636 | 0.1 |
| 21 | 1.85 | 19.3 | 0.234 | 1.1903 | 0.1 |
| 22 | 1.93 | 19.3 | 0.227 | 1.1266 | 0.1 |
| 23 | 2.00 | 19.3 | 0.205 | 1.0454 | 0.1 |
| 24 | 2.05 | 19.2 | 0.233 | 1.0358 | 0.1 |
| 25 | 2.11 | 19.2 | 0.230 | 1.1052 | 0.1 |
| 26 | 2.16 | 19.2 | 0.233 | 1.1025 | 0.1 |
| 27 | 2.22 | 19.2 | 0.268 | 1.1311 | 0.1 |
| 28 | 2.30 | 19.2 | 0.241 | 1.1419 | 0.1 |
| 29 | 2.36 | 19.2 | 0.251 | 1.1800 | 0.1 |
| 30 | 2.42 | 19.2 | 0.229 | 1.1277 | 0.1 |
| 31 | 2.53 | 19.2 | 0.324 | 1.2064 | 0.1 |
| 32 | 2.63 | 19.1 | 0.247 | 1.1176 | 0.1 |
| 33 | 2.72 | 19.1 | 0.257 | 1.1655 | 0.1 |
| 34 | 2.77 | 19.1 | 0.195 | 1.1452 | 0.0 |
| 35 | 2.82 | 19.1 | 0.200 | 1.1177 | 0.0 |
| 36 | 2.87 | 19.1 | 0.174 | 1.1110 | 0.0 |
| 37 | 2.92 | 19.1 | 0.199 | 1.0673 | 0.0 |
| 38 | 2.97 | 19.1 | 0.194 | 1.1303 | 0.0 |
| 39 | 3.02 | 19.0 | 0.211 | 1.1457 | 0.0 |
| 40 | 3.07 | 19.0 | 0.213 | 1.1686 | 0.1 |
| 41 | 3.13 | 19.0 | 0.201 | 1.0904 | 0.0 |
| 42 | 3.22 | 19.0 | 0.257 | 1.0406 | 0.1 |
| 43 | 3.30 | 19.0 | 0.217 | 0.9464 | 0.1 |
| 44 | 3.38 | 19.0 | 0.212 | 0.8920 | 0.1 |
| 45 | 3.47 | 18.9 | 0.283 | 0.8987 | 0.1 |
| 46 | 3.60 | 18.9 | 0.228 | 0.9072 | 0.1 |
| 47 | 3.69 | 18.9 | 0.301 | 0.9422 | 0.1 |
| 48 | 3.80 | 18.8 | 0.202 | 0.8592 | 0.1 |
| 49 | 3.87 | 18.8 | 0.191 | 0.9191 | 0.0 |
| 50 | 3.99 | 18.8 | 0.227 | 0.9381 | 0.1 |
| 51 | 4.07 | 18.7 | 0.194 | 1.0366 | 0.0 |
| 52 | 4.14 | 18.7 | 0.288 | 1.1779 | 0.1 |
| 53 | 4.30 | 18.7 | 0.201 | 1.1200 | 0.0 |
| 54 | 4.50 | 18.6 | 0.156 | 1.5706 | 0.0 |
| 55 | 4.82 | 18.5 | 0.297 | 1.1529 | 0.1 |
| 56 | 4.96 | 18.4 | 0.276 | 1.5952 | 0.1 |
| 57 | 5.13 | 18.4 | 0.220 | 1.7738 | 0.0 |
| 58 | 5.31 | 18.3 | 0.237 | 1.3919 | 0.0 |
| 59 | 5.46 | 18.2 | 0.172 | 1.3863 | 0.0 |
| 60 | 5.52 | 18.2 | 0.144 | 1.3015 | 0.0 |
| 61 | 5.58 | 18.2 | 0.172 | 1.2286 | 0.0 |
| 62 | 5.67 | 18.1 | 0.254 | 1.4009 | 0.1 |
| 63 | 5.86 | 18.1 | 0.405 | 1.4674 | 0.2 |
| 64 | 5.99 | 18.0 | 0.180 | 2.0587 | 0.0 |
| 65 | 6.14 | 17.9 | 0.131 | 1.9826 | 0.0 |
| 66 | 6.27 | 17.9 | 0.143 | 0.8524 | 0.0 |
| 67 | 6.43 | 17.8 | 0.212 | 0.7998 | 0.1 |
| 68 | 6.49 | 17.8 | 0.142 | 0.8223 | 0.0 |
| 69 | 6.54 | 17.7 | 0.188 | 0.7266 | 0.1 |
| 70 | 6.70 | 17.7 | 0.138 | 0.7182 | 0.0 |
| 71 | 6.80 | 17.6 | 0.219 | 0.7632 | 0.1 |
| 72 | 6.92 | 17.6 | 0.172 | 0.8953 | 0.0 |
| 73 | 6.99 | 17.5 | 0.207 | 0.8051 | 0.1 |
| 74 | 7.10 | 17.5 | 0.178 | 0.7230 | 0.0 |
| 75 | 7.21 | 17.4 | 0.224 | 0.7395 | 0.1 |
| 76 | 7.27 | 17.4 | 0.115 | 0.5637 | 0.0 |
| 77 | 7.33 | 17.3 | 0.149 | 0.7016 | 0.0 |
| 78 | 7.42 | 17.3 | 0.178 | 0.5551 | 0.1 |
| 79 | 7.55 | 17.2 | 0.205 | 0.6158 | 0.1 |
| 80 | 7.66 | 17.2 | 0.163 | 0.5941 | 0.1 |
| 81 | 7.72 | 17.1 | 0.123 | 0.5730 | 0.0 |
| 82 | 7.82 | 17.1 | 0.052 | 0.4452 | 0.0 |
| 83 | 7.87 | 17.0 | 0.115 | 0.5082 | 0.0 |
| 84 | 8.04 | 17.0 | 0.171 | 0.6443 | 0.1 |
| 85 | 8.18 | 16.9 | 0.076 | 0.4620 | 0.0 |
| 86 | 8.25 | 16.8 | 0.214 | 0.5314 | 0.1 |
| 87 | 8.38 | 16.8 | 0.112 | 0.5466 | 0.0 |
| 88 | 8.42 | 16.7 | 0.101 | 0.5154 | 0.0 |
| 89 | 8.61 | 16.6 | 0.208 | 0.7783 | 0.1 |
| 90 | 8.68 | 16.6 | 0.193 | 0.7295 | 0.1 |
| 91 | 8.76 | 16.5 | 0.278 | 0.7344 | 0.1 |
| 92 | 8.87 | 16.5 | 0.209 | 0.7690 | 0.1 |
| 93 | 9.00 | 16.4 | 0.327 | 0.8244 | 0.1 |
| 94 | 9.14 | 16.3 | 0.229 | 0.7620 | 0.1 |
| 95 | 9.22 | 16.3 | 0.265 | 1.0754 | 0.1 |
| 96 | 9.32 | 16.2 | 0.249 | 1.5507 | 0.0 |
| 97 | 9.51 | 16.1 | 0.062 | 1.9359 | 0.0 |
| 98 | 9.58 | 16.0 | 0.200 | 1.2541 | 0.0 |
| 99 | 9.75 | 15.9 | 0.202 | 1.1318 | 0.0 |
| 100 | 9.91 | 15.8 | 0.318 | 0.8834 | 0.1 |
| 101 | 10.31 | 15.6 | 0.148 | 1.0308 | 0.0 |
| 102 | 10.57 | 15.4 | 0.114 | 0.8336 | 0.0 |
| 103 | 10.66 | 15.3 | 0.185 | 0.4859 | 0.1 |
| 104 | 11.10 | 15.0 | 0.412 | 0.6582 | 0.3 |
| 105 | 11.52 | 14.7 | 0.111 | 0.5909 | 0.0 |
| 106 | 11.78 | 14.6 | 0.046 | 0.2570 | 0.0 |
| 107 | 12.02 | 14.4 | 0.089 | 0.3169 | 0.0 |
| 108 | 12.31 | 14.2 | 0.083 | 0.4102 | 0.0 |
| 109 | 12.71 | 13.9 | 0.123 | 0.3444 | 0.0 |
| 110 | 13.01 | 13.7 | 0.005 | 0.0264 | 0.0 |
| 111 | 13.28 | 13.5 | 0.233 | 0.4582 | 0.1 |
| 112 | 13.35 | 13.5 | 0.063 | 0.1642 | 0.0 |
| 113 | 14.17 | 12.9 | 0.179 | 0.6040 | 0.0 |
| 114 | 14.27 | 12.8 | 0.110 | 0.9555 | 0.0 |
| 115 | 14.45 | 12.7 | 0.079 | 0.7279 | 0.0 |
| 116 | 14.59 | 12.6 | 0.197 | 0.6045 | 0.0 |
| 117 | 14.91 | 12.3 | 0.157 | 0.8214 | 0.0 |
| 118 | 15.16 | 12.2 | 0.095 | 0.5344 | 0.0 |
| 119 | 15.28 | 12.1 | 0.233 | 1.1073 | 0.0 |
| 120 | 15.43 | 12.0 | 0.107 | 0.5229 | 0.0 |
| 121 | 16.32 | 11.3 | 0.207 | 0.6710 | 0.0 |
| 122 | 16.64 | 11.1 | 0.191 | 1.2682 | 0.0 |
| 123 | 17.19 | 10.7 | 0.231 | 0.3753 | 0.1 |
| 124 | 17.26 | 10.7 | 0.227 | 0.3802 | 0.1 |
| 125 | 17.49 | 10.5 | 0.178 | 0.3862 | 0.1 |
| 126 | 17.71 | 10.4 | 0.193 | 0.5070 | 0.1 |
| 127 | 17.76 | 10.3 | 0.144 | 0.5172 | 0.0 |
| 128 | 17.84 | 10.3 | 0.212 | 0.5634 | 0.1 |
| 129 | 17.95 | 10.2 | 0.209 | 0.5982 | 0.1 |
| 130 | 18.12 | 10.1 | 0.216 | 0.4286 | 0.1 |
| 131 | 18.21 | 10.0 | 0.246 | 0.4599 | 0.1 |
| 132 | 18.33 | 9.9 | 0.313 | 0.4820 | 0.1 |
| 133 | 18.57 | 9.8 | 0.050 | 0.3967 | 0.0 |
| 134 | 18.73 | 9.7 | 0.228 | 0.2924 | 0.1 |
| 135 | 18.83 | 9.6 | 0.159 | 0.2279 | 0.1 |
| 136 | 19.01 | 9.5 | 0.224 | 0.5618 | 0.1 |
| 137 | 19.12 | 9.4 | 0.067 | 1.1252 | 0.0 |
| 138 | 19.18 | 9.3 | 0.110 | 1.8515 | 0.0 |
| 139 | 19.34 | 9.2 | 0.314 | 1.0271 | 0.1 |
| 140 | 19.51 | 9.1 | 0.254 | 0.2681 | 0.2 |
| 141 | 19.80 | 8.9 | 0.511 | 0.4096 | 0.5 |
| 142 | 20.00 | 8.8 | 0.245 | 0.3244 | 0.1 |
| 143 | 21.48 | 7.9 | 0.131 | 0.5969 | 0.0 |
| 144 | 22.22 | 7.4 | 0.470 | 1.1385 | 0.1 |
| 145 | 23.13 | 6.9 | 0.347 | 0.6798 | 0.1 |
| 146 | 23.67 | 6.6 | 0.427 | 1.7063 | 0.1 |
| 147 | 27.62 | 4.7 | 0.002 | 0.0024 | 0.0 |
| 148 | 37.89 | 1.7 | 0.241 | 3.4599 | 0.0 |
| 149 | 38.52 | 1.6 | 0.240 | 2.9936 | 0.0 |
| 150 | 39.04 | 1.5 | 0.255 | 1.9268 | 0.0 |

The heat capacity comes to 2.35 MJ/(m³ K), and the last column to 0.0149 W/(m K). The mean mode moves at 0.24 km/s. Weighted by the particle conductivity, the median speed is 0.51 km/s, the median lifetime 0.18 ps and the median mean free path 0.10 nm.

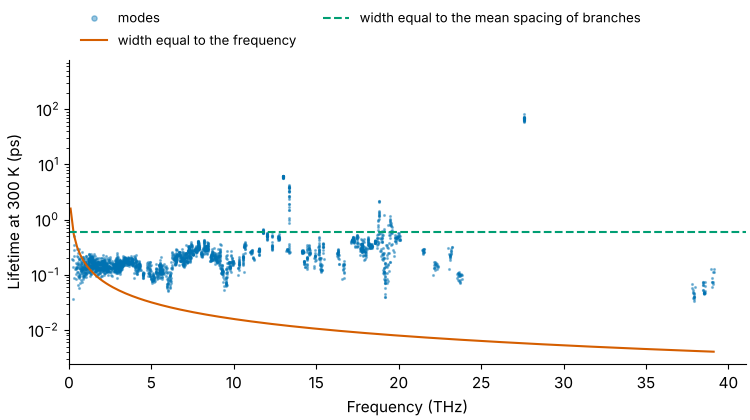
The lifetimes at 300 K of 2,500 modes of S167, picked at random from the mesh's distinct wave vectors. Modes below the dashed line overlap their neighbours, as do some above it where branches crowd. Below the solid line a mode would hardly oscillate, and 122 of those drawn lie there.

#### The conductivity

Conductivities are in W/(m K). x, y and z are the Cartesian axes in which the conventional cell's unit vectors are a = (1.000, 0.000, 0.000), b = (−0.378, 0.926, 0.000), c = (−0.159, −0.517, 0.841).

| T (K) | xx | yy | zz | yz | xz | xy | Mean as particles | Mean between branches | Mean in total | Width ÷ frequency, capped at 100%, mean by heat capacity |
| --- | --- | --- | --- | --- | --- | --- | --- | --- | --- | --- |
| 50 | 0.255 | 0.287 | 0.284 | 0.013 | 0.002 | 0.012 | 0.053 | 0.223 | 0.275 | 12.0% |
| 100 | 0.373 | 0.411 | 0.401 | 0.002 | 0.007 | 0.019 | 0.031 | 0.364 | 0.395 | 17.1% |
| 150 | 0.469 | 0.510 | 0.496 | −0.004 | 0.011 | 0.024 | 0.024 | 0.468 | 0.492 | 20.8% |
| 200 | 0.553 | 0.593 | 0.578 | −0.009 | 0.015 | 0.027 | 0.020 | 0.555 | 0.574 | 23.9% |
| 300 | 0.695 | 0.734 | 0.716 | −0.018 | 0.021 | 0.032 | 0.015 | 0.700 | 0.715 | 29.5% |
| 400 | 0.817 | 0.854 | 0.836 | −0.025 | 0.028 | 0.036 | 0.012 | 0.823 | 0.836 | 34.7% |
| 500 | 0.925 | 0.960 | 0.943 | −0.032 | 0.034 | 0.039 | 0.010 | 0.933 | 0.943 | 39.3% |
| 600 | 1.023 | 1.057 | 1.041 | −0.037 | 0.040 | 0.043 | 0.009 | 1.032 | 1.040 | 43.1% |
| 750 | 1.157 | 1.188 | 1.175 | −0.044 | 0.048 | 0.048 | 0.007 | 1.166 | 1.173 | 47.8% |
| 900 | 1.278 | 1.305 | 1.296 | −0.049 | 0.055 | 0.052 | 0.006 | 1.287 | 1.293 | 51.6% |

At 300 K the principal values are 0.663, 0.729 and 0.754, and the terms between branches give 98% of the mean. From 300 to 600 K the mean goes as T to the power 0.54, where particles with a classical heat capacity would give −1. The value at 50 K hangs on few modes, and is the least sure.

With the heat capacity C, the mean conductivity gives the diffusivity κ/C, which sets how fast a change of temperature spreads, and the effusivity √(κC), which sets how much heat a surface takes up.

| T (K) | κ (W/(m K)) | C (MJ/(m³ K)) | Diffusivity (mm²/s) | Effusivity (W √s/(m² K)) |
| --- | --- | --- | --- | --- |
| 100 | 0.395 | 1.31 | 0.301 | 720 |
| 300 | 0.715 | 2.35 | 0.305 | 1300 |
| 600 | 1.04 | 2.72 | 0.383 | 1680 |

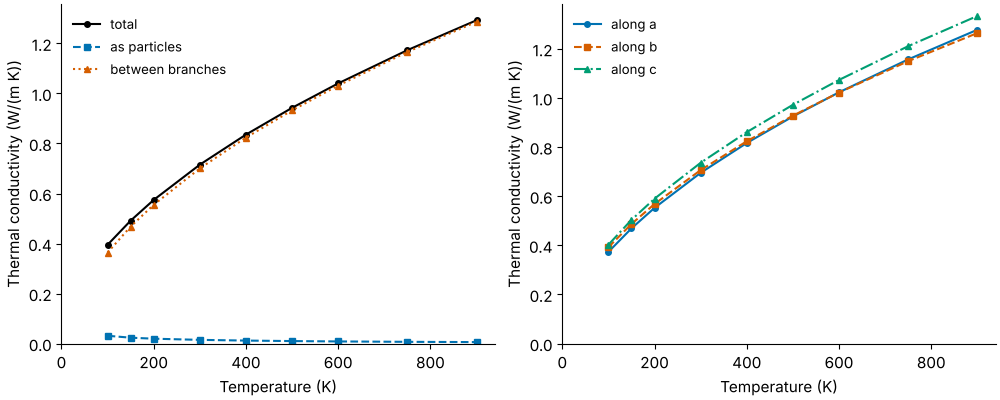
The lattice's thermal conductivity of S167, from the first run (on a mesh, with Lorentzian lines), as the mean over directions with its two parts (left), and in total along the conventional cell's axes (right).

#### Which phonons carry it

| Frequency (THz) | Particle conductivity at 300 K (mW/(m K)) |
| --- | --- |
| 0.00 to 1.96 | 7.4 |
| 1.96 to 3.92 | 1.8 |
| 3.92 to 5.88 | 0.7 |
| 5.88 to 7.83 | 0.9 |
| 7.83 to 9.79 | 1.0 |
| 9.79 to 11.75 | 0.5 |
| 11.75 to 13.71 | 0.2 |
| 13.71 to 15.67 | 0.2 |
| 15.67 to 17.63 | 0.3 |
| 17.63 to 19.59 | 1.0 |
| 19.59 to 21.54 | 0.6 |
| 21.54 to 23.50 | 0.2 |
| 23.50 to 25.46 | 0.1 |
| 25.46 to 27.42 | 0.0 |
| 27.42 to 29.38 | 0.0 |
| 29.38 to 31.34 | 0.0 |
| 31.34 to 33.30 | 0.0 |
| 33.30 to 35.26 | 0.0 |
| 35.26 to 37.21 | 0.0 |
| 37.21 to 39.17 | 0.0 |

| Mean free path up to (nm) | Share of the particle conductivity |
| --- | --- |
| 0.030 | 5.1% |
| 0.060 | 27.2% |
| 0.12 | 54.7% |
| 0.24 | 71.7% |
| 0.48 | 82.5% |
| 0.96 | 94.6% |

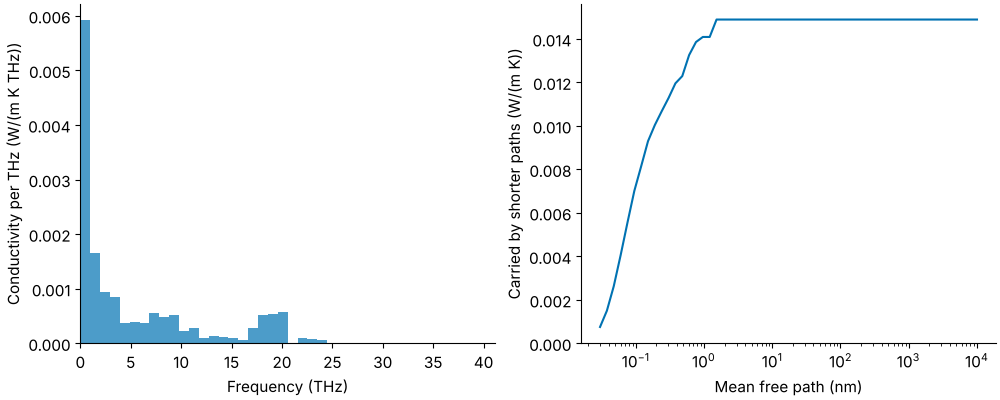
Which phonons of S167 carry the particle part of the conductivity at 300 K, by frequency (left) and accumulated over mean free path (right). Half of it comes from under 2.0 THz, and half from paths shorter than 0.10 nm.

Walls a distance L apart add a rate of about v/L to each mode. This is the mean conductivity with them, taking the terms between branches as unchanged, beside that of an isotopically pure crystal.

| T (K) | Large crystal | L = 10 nm | L = 30 nm | L = 100 nm | L = 1,000 nm | No isotopes |
| --- | --- | --- | --- | --- | --- | --- |
| 100 | 0.395 | 0.393 | 0.394 | 0.395 | 0.395 | 0.395 |
| 300 | 0.715 | 0.715 | 0.715 | 0.715 | 0.715 | 0.715 |
| 600 | 1.04 | 1.04 | 1.04 | 1.04 | 1.04 | 1.04 |

#### Convergence

At 300 K, as means over directions in W/(m K):

| Run | Wave vectors | Range of the constants (Å) | As particles | Between branches | Total |
| --- | --- | --- | --- | --- | --- |
| Main | 80 | 5.12 | 0.015 | 0.700 | 0.715 |
| Coarser mesh | 36 | 5.12 | 0.018 | 0.528 | 0.546 |
| Coarser mesh and shorter range | 36 | 4.20 | 0.016 | 0.549 | 0.565 |

The runs' differences give an error bar on the mean at 300 K. Where the finer mesh gives more, what a mesh misses is taken to go as its spacing.

| Source | Arithmetic | Change (W/(m K)) |
| --- | --- | --- |
| Mesh, carried on to an endless one | (0.715 − 0.546)/(∛(80/36) − 1) | 0.554 |
| Range of the constants | 0.565 − 0.546 | 0.019 |

The root of the sum of their squares is 0.554 W/(m K).

A finite mesh misses the longest sound waves, and relaxation times treat collisions that keep the crystal momentum as if they resisted the flow. Both tend to make the value too low, and leaving out four-phonon scattering and defects makes it too high.

### The polymorph's values

At 300 K the mean is 0.7 ± 0.6 W/(m K). That bar is the mean's alone, and covers the mesh and the range of the third-order constants, but those constants weren't tested against DFT for S167. It doesn't cover the harmonic supercell's size, four-phonon scattering, the shift of frequencies with temperature or defects, which may matter more.

At 300 K S167 conducts 0.695, 0.706 and 0.736 W/(m K) along its conventional axes a, b and c. Half of its particle part comes from mean free paths under 0.10 nm, and grains of 30 nm would bring the mean down to 0.715 W/(m K).

In S167 a coarser mesh changes the value at 300 K by −24%, so it isn't converged to better than that. In S167 the modes' widths at 300 K average 29% of their frequencies, counting none as over 100%, and modes wider than their frequency hold 5.8% of the heat capacity. The theory takes the widths to be small, so the value is far rougher than its bar. With the force constants interpolated between the supercell's own wave vectors, S167 has imaginary modes down to 0.70i THz, which are left out of any sum that meets them. At Γ, where nothing is interpolated, the lowest is 0.70i THz. So the structure may distort when cold, and values that hang on the lowest modes are unsure. The potential has no spins, so magnetic order, its heat capacity and its coupling to the lattice are left out. In S167 78% of the rms force at 300 K isn't harmonic, so its values at that temperature and above are rough. For Na in S167 42% of the rms force isn't harmonic at 100 K, so that element's motion is rough from there. No separate long-range electric term is added to the phonons, so the splitting of longitudinal from transverse optical modes is missing at Γ and rough near it. The values are for a perfect crystal, and assume that the phase survives at each temperature.

These values are the first run's, whose Lorentzian lines overstate the terms between branches. Those of the later run, with no mesh and with damped oscillators, replace them.

## Inelastic neutron scattering of polymorph S167

The phonons here are calculated in the learned interatomic potential that was used for the structure search.

A neutron that creates a phonon loses that phonon's energy, so the scattering at each momentum transfer Q maps the spectrum. For one mode of angular frequency ω and eigenvector e, the strength is |Σ b·exp(−Q·U·Q/2)·(Q·e)/√m|²·(n + 1)·ħ/(2ω). Σ runs over the primitive cell's N atoms, b is the natural element's coherent scattering length in pymatgen's table, U the atom's mean square displacement, m its mass and n the mode's occupation. The dynamical matrix is taken at Q with the atoms' positions in its phases, so e already holds the phase factor through which the atoms interfere. S(Q, E) is the sum of the strengths in an energy bin, averaged over the directions of Q, and divided by N and by the bin's width. Modes under 0.1 THz are left out.

### Polymorph S167

The phonons are the learned potential's, from a supercell of 400 atoms. In each of 40 shells of Q, 0.25 1/Å thick, 100 vectors were drawn at random. The table gives S(Q, E) in thousandths of fm² per meV and atom, averaged over ranges of Q in 1/Å. Empty rows are skipped. Below the optical modes the scattering comes from few of the vectors, and is the least sure. Warming fills the low modes, but its thermal factor also weakens every one-phonon line, so the warm spectrum can lie under the cold one at high energies.

| Energy (meV) | 20 K, Q 0 to 2 | 20 K, Q 2 to 4 | 20 K, Q 4 to 6 | 20 K, Q 6 to 8 | 20 K, Q 8 to 10 | 300 K, Q 2 to 10 |
| --- | --- | --- | --- | --- | --- | --- |
| 0.0 to 2.6 | 12.8 | 125.5 | 292.4 | 447.6 | 600.7 | 841.5 |
| 2.6 to 5.2 | 14.0 | 117.2 | 274.3 | 449.6 | 568.5 | 440.2 |
| 5.2 to 7.8 | 9.3 | 90.4 | 205.8 | 338.0 | 447.9 | 248.0 |
| 7.8 to 10.4 | 6.3 | 58.8 | 141.8 | 222.0 | 296.7 | 134.1 |
| 10.4 to 13.0 | 5.1 | 52.4 | 118.6 | 198.4 | 263.0 | 102.5 |
| 13.0 to 15.5 | 2.4 | 29.5 | 68.5 | 111.8 | 154.3 | 57.5 |
| 15.5 to 18.1 | 2.5 | 23.4 | 53.7 | 89.9 | 119.4 | 36.0 |
| 18.1 to 20.7 | 1.0 | 7.5 | 17.1 | 29.2 | 39.1 | 9.7 |
| 20.7 to 23.3 | 1.6 | 11.4 | 27.0 | 47.7 | 62.1 | 14.7 |
| 23.3 to 25.9 | 1.8 | 10.7 | 25.1 | 41.6 | 57.1 | 11.3 |
| 25.9 to 28.5 | 2.6 | 14.7 | 36.8 | 60.0 | 83.2 | 19.0 |
| 28.5 to 31.1 | 2.4 | 16.6 | 41.7 | 71.0 | 91.0 | 20.2 |
| 31.1 to 33.7 | 2.1 | 14.1 | 33.0 | 54.1 | 72.7 | 14.7 |
| 33.7 to 36.3 | 2.0 | 13.1 | 33.5 | 56.0 | 74.4 | 14.5 |
| 36.3 to 38.9 | 2.2 | 9.8 | 25.0 | 45.4 | 60.1 | 12.8 |
| 38.9 to 41.5 | 1.7 | 6.8 | 17.5 | 30.9 | 40.7 | 7.8 |
| 41.5 to 44.0 | 1.0 | 3.6 | 9.4 | 16.8 | 22.2 | 4.8 |
| 44.0 to 46.6 | 0.6 | 2.3 | 6.1 | 11.0 | 16.4 | 3.2 |
| 46.6 to 49.2 | 0.7 | 2.7 | 7.5 | 13.2 | 15.5 | 1.9 |
| 49.2 to 51.8 | 0.8 | 2.6 | 7.4 | 12.9 | 15.3 | 1.6 |
| 51.8 to 54.4 | 0.5 | 2.4 | 6.6 | 9.4 | 11.6 | 1.1 |
| 54.4 to 57.0 | 0.5 | 2.6 | 6.8 | 9.6 | 12.1 | 1.5 |
| 57.0 to 59.6 | 0.2 | 2.7 | 6.5 | 10.1 | 14.2 | 2.2 |
| 59.6 to 62.2 | 0.5 | 3.4 | 9.3 | 14.2 | 20.2 | 3.1 |
| 62.2 to 64.8 | 0.4 | 3.5 | 9.1 | 14.2 | 20.9 | 3.7 |
| 64.8 to 67.4 | 0.0 | 0.3 | 0.7 | 1.1 | 1.6 | 0.2 |
| 67.4 to 70.0 | 0.3 | 2.0 | 4.9 | 7.7 | 11.3 | 1.8 |
| 70.0 to 72.6 | 0.6 | 2.8 | 7.7 | 12.7 | 20.3 | 4.1 |
| 72.6 to 75.1 | 0.6 | 5.2 | 13.8 | 22.1 | 33.0 | 6.3 |
| 75.1 to 77.7 | 0.8 | 3.4 | 9.1 | 15.4 | 22.0 | 3.7 |
| 77.7 to 80.3 | 0.6 | 3.2 | 12.1 | 17.0 | 20.0 | 2.3 |
| 80.3 to 82.9 | 0.6 | 2.1 | 6.2 | 10.5 | 13.7 | 2.5 |
| 82.9 to 85.5 | 0.1 | 0.1 | 0.3 | 0.6 | 0.7 | 0.1 |
| 88.1 to 90.7 | 0.2 | 0.8 | 1.9 | 3.7 | 4.6 | 0.7 |
| 90.7 to 93.3 | 0.1 | 0.7 | 1.3 | 2.7 | 3.2 | 0.6 |
| 93.3 to 95.9 | 0.1 | 0.5 | 0.9 | 2.1 | 2.4 | 0.4 |
| 95.9 to 98.5 | 0.1 | 0.8 | 1.3 | 3.0 | 3.6 | 0.6 |
| 98.5 to 101.1 | 0.0 | 0.0 | 0.1 | 0.1 | 0.2 | 0.0 |
| 114.0 to 116.6 | 0.2 | 0.4 | 1.9 | 2.1 | 2.5 | 0.1 |
| 155.5 to 158.1 | 0.1 | 1.2 | 1.9 | 3.6 | 4.8 | 0.3 |
| 158.1 to 160.7 | 0.1 | 1.4 | 1.9 | 3.5 | 5.0 | 0.3 |
| 160.7 to 163.2 | 0.1 | 1.3 | 1.8 | 3.8 | 4.8 | 0.3 |

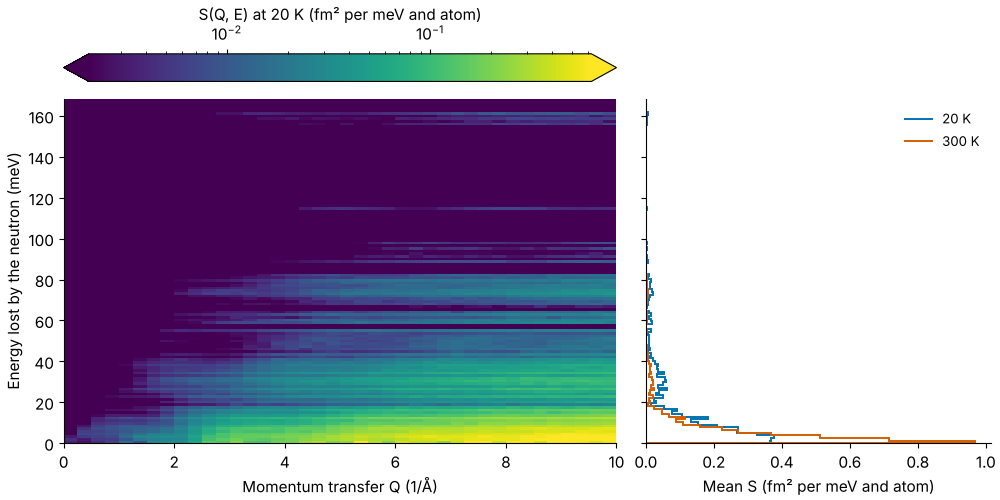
The coherent one-phonon scattering by a powder of S167 at 20 K (left, on a logarithmic scale), and its mean over Q from 2 to 10 1/Å at two temperatures (right). The speckle comes from sampling 100 vectors in each shell of Q.

These are the peaks of the mean spectrum at 20 K. A peak is a bin, 1.30 meV wide, that stands over three combined standard errors above the dip between it and any higher one. The search starts after the first bin that lies wholly above 0.1 THz, and at most the ten highest are listed. The spectrum is highest at 3.2 meV, with S = 0.3782 ±0.0036, but that bin doesn't pass this test, so the table omits it.

| Energy (meV) | THz | S (fm² per meV and atom) | Standard error of S over ten batches of directions |
| --- | --- | --- | --- |
| 12.3 | 2.98 | 0.1823 | ±0.0017 |
| 16.2 | 3.92 | 0.0909 | ±0.0012 |
| 20.1 | 4.86 | 0.0311 | ±0.0007 |
| 22.7 | 5.48 | 0.0494 | ±0.0006 |
| 26.6 | 6.42 | 0.0613 | ±0.0005 |
| 30.4 | 7.36 | 0.0591 | ±0.0008 |
| 34.3 | 8.30 | 0.0530 | ±0.0006 |
| 38.2 | 9.24 | 0.0371 | ±0.0003 |
| 58.9 | 14.25 | 0.0167 | ±0.0001 |
| 73.2 | 17.70 | 0.0199 | ±0.0002 |

### Limits

As a test, six supercells were drawn from the harmonic phonons' own distribution of displacements, with zero-point motion. This is the rms force that the harmonic constants miss in them, as a share of the whole, at the first of 100, 300 and 600 K where it passes 40%. A large share need not shift an element's mean frequency much.

| T (K) | All atoms of S167 | C | F | Na | Si | Mn | Se | Pt | Pb |
| --- | --- | --- | --- | --- | --- | --- | --- | --- | --- |
| 100 | 32% | 24% | 39% | 42% | 20% | 19% | 23% | 19% | 26% |
| 300 | 78% | 39% | 81% | 98% | 35% | 21% | 35% | 23% | 47% |

The bars cover the sampling alone. Incoherent scattering, absorption, scattering by several phonons and the modes' widths are left out, as is which Q and E an instrument can reach. With the force constants interpolated between the supercell's own wave vectors, S167 has imaginary modes down to 0.70i THz, which are left out of any sum that meets them. At Γ, where nothing is interpolated, the lowest is 0.70i THz. So the structure may distort when cold, and values that hang on the lowest modes are unsure. In S167 78% of the rms force at 300 K isn't harmonic, so its values at that temperature and above are rough. For Na in S167 42% of the rms force isn't harmonic at 100 K, so that element's motion is rough from there. No separate long-range electric term is added to the phonons, so the splitting of longitudinal from transverse optical modes is missing at Γ and rough near it. The potential has no spins, and magnetic scattering is left out.

## Powder patterns and thermal motion of polymorph S167

DFT here is VASP in r²SCAN+rVV10.

The phonons here are calculated in the learned interatomic potential that was used for the structure search.

A powder pattern is how a laboratory would recognise the phase. The lines' places follow from the cell by Bragg's law, λ = 2d sin θ, and their strengths from the structure factor F = Σ f·exp(−2π² g·U·g)·exp(2πi g·r), summed over the atoms. Here g is the reciprocal vector of length 1/d, r an atom's place, U its tensor of mean square displacements, and f its scattering strength. For X-rays f starts at the atomic number and falls with sin θ/λ, and for neutrons it's a fixed length, which doesn't grow with the atomic number. Both come from standard tables for neutral, natural atoms. The wavelength is set to λ = 1.5406 Å (copper Kα₁) throughout.

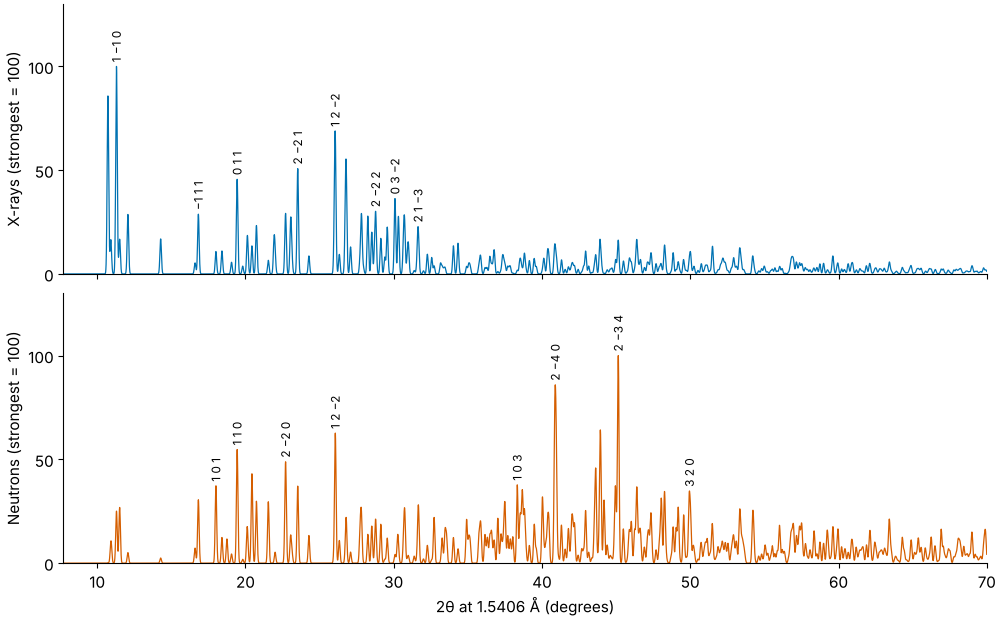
The calculated powder pattern of S167, for X-rays (top) and neutrons (bottom). Lines are given a full width of 0.12°, and some strong peaks are labelled, in the conventional cell of S167, by the reflection that adds the most at their top.

### Polymorph S167

DFT's static cell, in P1, has a = 9.442, b = 9.681 and c = 9.765 Å, with α = 114.2°, β = 99.5° and γ = 112.1°. No thermal expansion could be calculated for it, so that cell is used, and a warm sample's lines would shift.

#### Thermal motion

An atom of mass m has U = Σ E·e·e*/(m·ω²), averaged over the mesh's wave vectors and summed over the branches, where E is a mode's energy with its zero-point part and e the atom's part of its eigenvector. These come from the learned potential's harmonic phonons, on a mesh of 6×8×6. A finite mesh misses a little of the longest waves' motion. At 300 K the distinct sites have the following, in Å², with B = 8π²U for the mean.

| Element and Wyckoff letter | x | y | z | Least U | Middle | Greatest | Mean U | B |
| --- | --- | --- | --- | --- | --- | --- | --- | --- |
| C a | 0.3139 | 0.0386 | 0.3062 | 0.0392 | 0.0884 | 0.1060 | 0.0778 | 6.15 |
| F a | 0.0797 | 0.8778 | 0.9703 | 0.0214 | 0.0321 | 0.0412 | 0.0316 | 2.49 |
| F a | 0.6107 | 0.9419 | 0.5196 | 0.0174 | 0.0346 | 0.0592 | 0.0370 | 2.92 |
| F a | 0.6877 | 0.4155 | 0.0654 | 0.0211 | 0.0397 | 0.1790 | 0.0799 | 6.31 |
| F a | 0.6860 | 0.2389 | 0.2999 | 0.0219 | 0.0352 | 0.1201 | 0.0591 | 4.66 |
| F a | 0.3469 | 0.9313 | 0.1978 | 0.0563 | 0.1114 | 0.1402 | 0.1026 | 8.10 |
| F a | 0.0990 | 0.3295 | 0.2493 | 0.0179 | 0.0262 | 0.0618 | 0.0353 | 2.79 |
| F a | 0.8075 | 0.4268 | 0.6545 | 0.0186 | 0.0301 | 0.0324 | 0.0270 | 2.13 |
| F a | 0.7586 | 0.7524 | 0.1140 | 0.0196 | 0.0408 | 0.0944 | 0.0516 | 4.07 |
| F a | 0.2749 | 0.4344 | 0.8869 | 0.0207 | 0.0359 | 0.0454 | 0.0340 | 2.69 |
| F a | 0.2850 | 0.6899 | 0.3556 | 0.0207 | 0.0446 | 0.1131 | 0.0595 | 4.70 |
| F a | 0.6021 | 0.9244 | 0.7943 | 0.0196 | 0.0333 | 0.1037 | 0.0522 | 4.12 |
| F a | 0.8924 | 0.9917 | 0.7422 | 0.0188 | 0.0257 | 0.0678 | 0.0374 | 2.96 |
| F a | 0.1639 | 0.0803 | 0.6732 | 0.0211 | 0.0313 | 0.0610 | 0.0378 | 2.99 |
| F a | 0.5013 | 0.6245 | 0.5070 | 0.0163 | 0.0372 | 0.0440 | 0.0325 | 2.57 |
| F a | 0.1164 | 0.6102 | 0.8276 | 0.0171 | 0.0336 | 0.0485 | 0.0331 | 2.61 |
| F a | 0.5253 | 0.6646 | 0.1955 | 0.0344 | 0.0644 | 0.0931 | 0.0640 | 5.05 |
| F a | 0.9939 | 0.7111 | 0.6668 | 0.0190 | 0.0287 | 0.0443 | 0.0307 | 2.42 |
| F a | 0.8255 | 0.8262 | 0.3870 | 0.0345 | 0.0491 | 0.0713 | 0.0516 | 4.08 |
| F a | 0.3944 | 0.9977 | 0.6555 | 0.0177 | 0.0273 | 0.0876 | 0.0442 | 3.49 |
| F a | 0.1945 | 0.1948 | 0.9817 | 0.0151 | 0.0297 | 0.0322 | 0.0256 | 2.02 |
| F a | 0.1742 | 0.9456 | 0.3160 | 0.0736 | 0.1445 | 0.2185 | 0.1456 | 11.49 |
| F a | 0.2952 | 0.1455 | 0.2622 | 0.0461 | 0.0789 | 0.1257 | 0.0836 | 6.60 |
| F a | 0.4922 | 0.1565 | 0.0457 | 0.0170 | 0.0529 | 0.0829 | 0.0509 | 4.02 |
| F a | 0.5918 | 0.4358 | 0.2856 | 0.0162 | 0.0712 | 0.0752 | 0.0542 | 4.28 |
| F a | 0.7733 | 0.2229 | 0.0794 | 0.0168 | 0.0493 | 0.1313 | 0.0658 | 5.19 |
| F a | 0.8707 | 0.5005 | 0.3177 | 0.0184 | 0.0732 | 0.0938 | 0.0618 | 4.88 |
| F a | 0.7745 | 0.6946 | 0.7891 | 0.0178 | 0.0277 | 0.0368 | 0.0274 | 2.17 |
| F a | 0.9102 | 0.0698 | 0.2922 | 0.0274 | 0.0326 | 0.0751 | 0.0450 | 3.56 |
| F a | 0.9047 | 0.5893 | 0.9608 | 0.0188 | 0.0262 | 0.0275 | 0.0242 | 1.91 |
| F a | 0.5889 | 0.8737 | 0.0893 | 0.0424 | 0.0461 | 0.2214 | 0.1033 | 8.15 |
| F a | 0.4361 | 0.1314 | 0.4488 | 0.0345 | 0.2390 | 0.2865 | 0.1866 | 14.74 |
| F a | 0.5295 | 0.3722 | 0.7682 | 0.0218 | 0.0376 | 0.0888 | 0.0494 | 3.90 |
| F a | 0.9971 | 0.3397 | 0.9555 | 0.0181 | 0.0308 | 0.0775 | 0.0421 | 3.33 |
| F a | 0.2788 | 0.6908 | 0.6422 | 0.0178 | 0.0378 | 0.0478 | 0.0345 | 2.72 |
| F a | 0.9568 | 0.2211 | 0.6351 | 0.0149 | 0.0290 | 0.0452 | 0.0297 | 2.34 |
| F a | 0.2486 | 0.3577 | 0.5548 | 0.0194 | 0.0282 | 0.0492 | 0.0323 | 2.55 |
| Na a | 0.3503 | 0.4415 | 0.2340 | 0.0185 | 0.0442 | 0.1575 | 0.0734 | 5.79 |
| Na a | 0.7703 | 0.6971 | 0.5286 | 0.0209 | 0.0355 | 0.0796 | 0.0453 | 3.58 |
| Na a | 0.0286 | 0.5848 | 0.1845 | 0.0218 | 0.0626 | 0.0908 | 0.0584 | 4.61 |
| Na a | 0.2551 | 0.9718 | 0.8282 | 0.0207 | 0.0318 | 0.0382 | 0.0302 | 2.39 |
| Si a | 0.6764 | 0.3241 | 0.1838 | 0.0172 | 0.0237 | 0.0246 | 0.0218 | 1.72 |
| Mn a | 0.9485 | 0.6519 | 0.8143 | 0.0155 | 0.0189 | 0.0215 | 0.0186 | 1.47 |
| Se a | 0.7002 | 0.8665 | 0.2611 | 0.0181 | 0.0373 | 0.0573 | 0.0376 | 2.97 |
| Pt a | 0.0814 | 0.2118 | 0.8069 | 0.0137 | 0.0148 | 0.0254 | 0.0180 | 1.42 |
| Pt a | 0.4448 | 0.8100 | 0.5759 | 0.0148 | 0.0179 | 0.0222 | 0.0183 | 1.44 |
| Pb a | 0.0212 | 0.3822 | 0.4822 | 0.0164 | 0.0179 | 0.0249 | 0.0198 | 1.56 |
| Pb a | 0.4613 | 0.5715 | 0.7855 | 0.0196 | 0.0223 | 0.0321 | 0.0247 | 1.95 |
| Pb a | 0.9103 | 0.0526 | 0.0348 | 0.0180 | 0.0285 | 0.0345 | 0.0270 | 2.13 |
| Pb a | 0.6919 | 0.2608 | 0.7914 | 0.0195 | 0.0208 | 0.0280 | 0.0228 | 1.80 |

| T (K) | Mean U of C | Mean U of F | Mean U of Na | Mean U of Si | Mean U of Mn | Mean U of Se | Mean U of Pt | Mean U of Pb |
| --- | --- | --- | --- | --- | --- | --- | --- | --- |
| 0 | 0.0058 | 0.0060 | 0.0064 | 0.0025 | 0.0019 | 0.0025 | 0.0013 | 0.0016 |
| 100 | 0.0270 | 0.0196 | 0.0187 | 0.0080 | 0.0067 | 0.0129 | 0.0062 | 0.0080 |
| 200 | 0.0524 | 0.0369 | 0.0350 | 0.0148 | 0.0126 | 0.0252 | 0.0121 | 0.0158 |
| 300 | 0.0778 | 0.0545 | 0.0518 | 0.0218 | 0.0186 | 0.0376 | 0.0181 | 0.0236 |
| 400 | 0.1034 | 0.0723 | 0.0688 | 0.0289 | 0.0247 | 0.0500 | 0.0241 | 0.0314 |
| 600 | 0.1546 | 0.1081 | 0.1028 | 0.0430 | 0.0369 | 0.0749 | 0.0361 | 0.0470 |
| 900 | 0.2315 | 0.1618 | 0.1540 | 0.0643 | 0.0553 | 0.1123 | 0.0542 | 0.0705 |

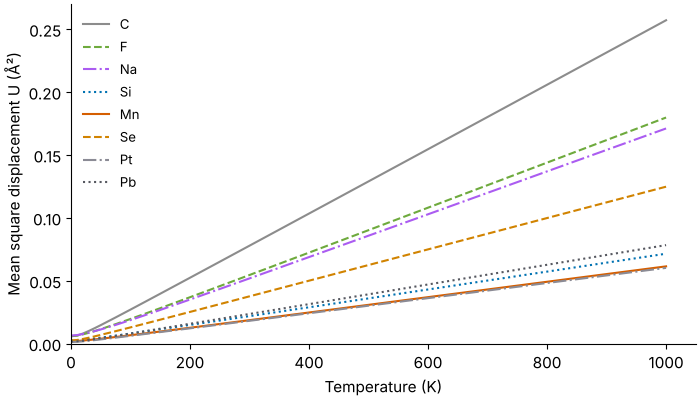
The harmonic mean square displacement along one direction in S167, averaged over directions and over each element's atoms. What remains at 0 K is zero-point motion.

#### The strongest X-ray line, worked through

For 1 −1 0, d = 7.8233 Å, so 2θ = 11.30° and sin θ/λ = 0.0639 per Å. Each element's sum is over its atoms in the calculated cell of 50, and holds their phases and thermal factors.

| Element | f (electrons) | Sum, real part | Imaginary part |
| --- | --- | --- | --- |
| C | 5.60 | −0.153 | 0.956 |
| F | 8.70 | 0.032 | 1.476 |
| Na | 10.36 | 0.569 | 1.217 |
| Si | 13.12 | −0.596 | 0.795 |
| Mn | 23.88 | −0.287 | 0.952 |
| Se | 32.86 | 0.496 | −0.854 |
| Pt | 76.29 | 0.020 | −1.472 |
| Pb | 80.05 | −0.155 | −1.752 |

Adding f times each sum gives |F| = 216.7 electrons. The line's strength is |F|² times the number of equivalent reflections, 2, times the Lorentz and polarisation factor (1 + cos²2θ)/(sin²θ·cos θ) = 203.3. Neutrons have the same form without the factor 1 + cos²2θ.

#### Lines

From 2θ = 3.1° to 70°, 525 distinct reflections reach 1% of the strongest for X-rays or for neutrons. These are the 150 strongest. Reflections that overlap are listed apart.

| h k l | d (Å) | 2θ (°) | Equivalents | X-ray F (electrons) | X-ray strength (strongest = 100) | Neutron F (fm) | Neutron strength (strongest = 100) |
| --- | --- | --- | --- | --- | --- | --- | --- |
| 0 0 1 | 8.2437 | 10.72 | 2 | 190.3 | 85.8 | 1.4 | 0.3 |
| 1 0 0 | 8.0999 | 10.91 | 2 | 80.0 | 14.6 | 8.7 | 9.6 |
| 1 −1 0 | 7.8233 | 11.30 | 2 | 216.7 | 100.0 | 18.7 | 41.1 |
| 0 1 0 | 7.6784 | 11.52 | 2 | 90.3 | 16.7 | 19.7 | 44.0 |
| 1 0 −1 | 7.3259 | 12.07 | 2 | 124.0 | 28.7 | 9.0 | 8.4 |
| 1 −1 1 | 6.1970 | 14.28 | 2 | 112.9 | 16.9 | 7.4 | 4.1 |
| −1 1 1 | 5.2655 | 16.82 | 2 | 174.2 | 28.8 | 30.6 | 50.1 |
| 1 0 1 | 4.9218 | 18.01 | 2 | 114.5 | 10.8 | 36.2 | 61.2 |
| 0 1 −2 | 4.8143 | 18.41 | 2 | 118.6 | 11.1 | 21.3 | 20.3 |
| 1 −2 1 | 4.7287 | 18.75 | 2 | 6.6 | 0.0 | 21.0 | 19.2 |
| 0 1 1 | 4.5637 | 19.43 | 2 | 192.2 | 26.0 | 30.4 | 37.3 |
| 1 1 0 | 4.5611 | 19.45 | 2 | 167.8 | 19.8 | 36.3 | 53.2 |
| 1 −2 0 | 4.4126 | 20.11 | 2 | 46.1 | 1.4 | 22.1 | 18.4 |
| 1 0 −2 | 4.4085 | 20.13 | 2 | 143.4 | 13.5 | 12.7 | 6.1 |
| 2 0 −1 | 4.3423 | 20.44 | 2 | 145.9 | 13.5 | 44.0 | 70.7 |
| −2 1 1 | 4.2794 | 20.74 | 2 | 194.6 | 23.3 | 37.1 | 49.0 |
| 0 0 2 | 4.1218 | 21.54 | 2 | 107.4 | 6.6 | 38.4 | 48.6 |
| 2 0 0 | 4.0499 | 21.93 | 2 | 166.8 | 15.3 | 1.7 | 0.1 |
| 1 −1 2 | 3.9172 | 22.68 | 2 | 134.2 | 9.2 | 27.7 | 22.9 |
| 2 −2 0 | 3.9117 | 22.71 | 2 | 203.9 | 21.2 | 45.1 | 60.5 |
| 2 −1 1 | 3.8569 | 23.04 | 2 | 200.8 | 20.0 | 25.6 | 19.0 |
| 2 −2 1 | 3.7785 | 23.53 | 2 | 327.2 | 50.7 | 46.8 | 60.9 |
| 2 0 −2 | 3.6629 | 24.28 | 2 | 139.9 | 8.7 | 28.9 | 21.9 |
| 2 1 −1 | 3.4222 | 26.02 | 2 | 221.8 | 18.9 | 1.9 | 0.1 |
| 1 2 −2 | 3.4164 | 26.06 | 2 | 364.3 | 50.7 | 66.1 | 100.0 |
| −1 2 1 | 3.3821 | 26.33 | 2 | 158.8 | 9.4 | 28.3 | 18.0 |
| −2 2 1 | 3.3315 | 26.74 | 2 | 228.4 | 18.9 | 14.2 | 4.4 |
| 1 1 1 | 3.3251 | 26.79 | 2 | 305.1 | 33.6 | 35.8 | 27.8 |
| −2 1 2 | 3.2891 | 27.09 | 2 | 192.2 | 13.0 | 20.3 | 8.8 |
| 1 0 2 | 3.2150 | 27.73 | 2 | 133.1 | 5.9 | 33.2 | 22.4 |
| 1 −3 1 | 3.2054 | 27.81 | 2 | 200.3 | 13.4 | 38.7 | 30.3 |
| 1 1 −3 | 3.2023 | 27.84 | 2 | 218.2 | 15.8 | 21.0 | 8.9 |
| 0 1 −3 | 3.1562 | 28.25 | 2 | 294.3 | 27.9 | 34.1 | 22.8 |
| 0 2 −3 | 3.1272 | 28.52 | 2 | 252.4 | 20.1 | 39.0 | 29.3 |
| 2 −2 2 | 3.0985 | 28.79 | 2 | 285.2 | 25.2 | 37.8 | 27.0 |
| 3 −1 0 | 3.0636 | 29.13 | 2 | 229.9 | 16.0 | 39.1 | 28.3 |
| 2 1 0 | 3.0198 | 29.56 | 2 | 236.9 | 16.4 | 30.6 | 16.9 |
| 0 3 −2 | 2.9684 | 30.08 | 2 | 344.9 | 33.5 | 17.8 | 5.5 |
| 1 2 0 | 2.9512 | 30.26 | 2 | 64.2 | 1.1 | 32.0 | 17.7 |
| 0 2 1 | 2.9458 | 30.32 | 2 | 303.2 | 25.5 | 21.2 | 7.7 |
| 3 0 −1 | 2.9121 | 30.68 | 2 | 208.0 | 11.7 | 29.8 | 14.9 |
| 0 3 −1 | 2.9068 | 30.73 | 2 | 211.4 | 12.0 | 7.4 | 0.9 |
| 2 −3 0 | 2.9058 | 30.74 | 2 | 169.2 | 7.7 | 45.6 | 34.8 |
| 1 −3 0 | 2.8832 | 30.99 | 2 | 214.0 | 12.1 | 17.3 | 4.9 |
| 2 1 −3 | 2.8269 | 31.63 | 2 | 239.3 | 14.5 | 26.5 | 11.2 |
| 2 0 −3 | 2.8233 | 31.67 | 2 | 190.4 | 9.1 | 47.7 | 35.9 |
| −3 1 2 | 2.7720 | 32.27 | 2 | 198.1 | 9.5 | 30.4 | 14.1 |
| 1 −1 3 | 2.7345 | 32.72 | 2 | 128.5 | 3.9 | 49.3 | 36.2 |
| 0 3 −3 | 2.6914 | 33.26 | 2 | 121.1 | 3.3 | 36.9 | 19.6 |
| 1 −3 3 | 2.6758 | 33.46 | 2 | 113.4 | 2.9 | 41.2 | 24.2 |
| 2 2 −2 | 2.6680 | 33.56 | 2 | 1.0 | 0.0 | 37.5 | 20.0 |
| −2 2 2 | 2.6328 | 34.03 | 2 | 250.6 | 13.6 | 38.3 | 20.3 |
| 2 2 −1 | 2.5678 | 34.91 | 2 | 131.8 | 3.5 | 50.8 | 34.1 |
| −1 2 2 | 2.5572 | 35.06 | 2 | 137.4 | 3.8 | 32.7 | 14.0 |
| 1 3 −2 | 2.5509 | 35.15 | 2 | 132.0 | 3.5 | 34.6 | 15.6 |
| 2 2 −3 | 2.5099 | 35.75 | 2 | 137.8 | 3.7 | 39.5 | 19.7 |
| −2 3 1 | 2.5038 | 35.84 | 2 | 169.5 | 5.5 | 36.2 | 16.5 |
| 3 1 −2 | 2.5002 | 35.89 | 2 | 119.6 | 2.7 | 35.4 | 15.7 |
| 1 1 2 | 2.4826 | 36.15 | 2 | 125.1 | 3.0 | 42.4 | 22.3 |
| −1 1 3 | 2.4707 | 36.33 | 2 | 53.6 | 0.5 | 35.0 | 15.0 |
| 2 0 2 | 2.4609 | 36.48 | 2 | 210.1 | 8.2 | 40.9 | 20.4 |
| −3 2 2 | 2.4536 | 36.59 | 2 | 25.1 | 0.1 | 43.4 | 22.8 |
| 2 −2 3 | 2.4419 | 36.78 | 2 | 142.4 | 3.7 | 33.2 | 13.2 |
| 1 3 −1 | 2.4263 | 37.02 | 2 | 80.1 | 1.2 | 54.7 | 35.5 |
| 2 −3 3 | 2.4128 | 37.24 | 2 | 78.6 | 1.1 | 41.6 | 20.3 |
| 1 2 1 | 2.4006 | 37.43 | 2 | 151.3 | 4.0 | 36.2 | 15.2 |
| 1 −4 2 | 2.3975 | 37.48 | 2 | 42.9 | 0.3 | 36.8 | 15.7 |
| 1 2 −4 | 2.3955 | 37.51 | 2 | 140.9 | 3.5 | 49.0 | 27.8 |
| 3 −3 2 | 2.3848 | 37.69 | 2 | 142.7 | 3.5 | 43.1 | 21.3 |
| 2 −4 1 | 2.3739 | 37.87 | 2 | 126.4 | 2.7 | 39.2 | 17.5 |
| 2 −4 2 | 2.3643 | 38.03 | 2 | 50.7 | 0.4 | 42.9 | 20.8 |
| 1 0 3 | 2.3463 | 38.33 | 2 | 103.4 | 1.8 | 74.6 | 61.9 |
| 3 1 −3 | 2.3361 | 38.51 | 2 | 28.0 | 0.1 | 44.0 | 21.4 |
| 1 −4 1 | 2.3322 | 38.57 | 2 | 173.2 | 4.9 | 44.0 | 21.3 |
| 4 −2 0 | 2.3262 | 38.68 | 2 | 112.1 | 2.0 | 70.2 | 54.0 |
| −3 1 3 | 2.3182 | 38.81 | 2 | 219.2 | 7.8 | 55.5 | 33.5 |
| 2 1 −4 | 2.2993 | 39.15 | 2 | 201.4 | 6.4 | 36.2 | 14.0 |
| 2 2 0 | 2.2806 | 39.48 | 2 | 164.8 | 4.2 | 49.4 | 25.7 |
| 4 −1 0 | 2.2509 | 40.02 | 2 | 75.1 | 0.9 | 63.0 | 40.8 |
| 0 4 −2 | 2.2386 | 40.25 | 2 | 61.1 | 0.6 | 36.9 | 13.9 |
| 3 −1 2 | 2.2323 | 40.37 | 2 | 252.5 | 9.4 | 52.6 | 28.0 |
| 3 −4 1 | 2.2276 | 40.46 | 2 | 170.4 | 4.3 | 48.7 | 23.9 |
| 1 −3 4 | 2.2087 | 40.82 | 2 | 170.2 | 4.2 | 43.8 | 19.1 |
| 2 −4 0 | 2.2063 | 40.87 | 2 | 263.8 | 10.0 | 83.2 | 68.6 |
| 2 0 −4 | 2.2043 | 40.91 | 2 | 68.2 | 0.7 | 64.0 | 40.5 |
| 2 2 −4 | 2.2010 | 40.97 | 2 | 211.2 | 6.4 | 77.0 | 58.6 |
| 2 −4 3 | 2.1834 | 41.32 | 2 | 216.9 | 6.6 | 45.1 | 19.8 |
| 3 −4 2 | 2.1602 | 41.78 | 2 | 156.7 | 3.4 | 53.3 | 27.1 |
| 0 3 1 | 2.1498 | 41.99 | 2 | 151.7 | 3.1 | 51.6 | 25.2 |
| 4 −3 1 | 2.1460 | 42.07 | 2 | 173.8 | 4.1 | 53.1 | 26.5 |
| −4 2 2 | 2.1397 | 42.20 | 2 | 134.4 | 2.4 | 48.0 | 21.6 |
| 3 2 −2 | 2.1046 | 42.94 | 2 | 283.6 | 10.4 | 66.9 | 40.7 |
| 1 −1 4 | 2.0774 | 43.53 | 2 | 160.1 | 3.2 | 54.2 | 26.1 |
| 3 2 −3 | 2.0730 | 43.63 | 2 | 264.3 | 8.7 | 89.3 | 70.4 |
| 0 0 4 | 2.0609 | 43.90 | 2 | 321.9 | 12.7 | 65.5 | 37.5 |
| 3 1 −4 | 2.0588 | 43.94 | 2 | 72.9 | 0.7 | 42.1 | 15.4 |
| −3 3 2 | 2.0585 | 43.95 | 2 | 202.5 | 5.0 | 85.9 | 64.3 |
| −3 2 3 | 2.0482 | 44.18 | 2 | 48.7 | 0.3 | 76.0 | 49.9 |
| 3 −2 3 | 2.0155 | 44.94 | 2 | 99.1 | 1.1 | 60.8 | 31.0 |
| 2 1 2 | 2.0142 | 44.97 | 2 | 223.6 | 5.8 | 60.2 | 30.3 |
| −1 2 3 | 2.0087 | 45.10 | 2 | 183.6 | 3.9 | 55.0 | 25.2 |
| 3 2 −1 | 2.0069 | 45.14 | 2 | 180.1 | 3.7 | 85.3 | 60.6 |
| 2 −3 4 | 2.0064 | 45.15 | 2 | 295.2 | 10.0 | 102.8 | 88.0 |
| 2 3 −1 | 1.9926 | 45.48 | 2 | 218.3 | 5.4 | 56.6 | 26.4 |
| 4 −3 2 | 1.9704 | 46.03 | 2 | 207.6 | 4.8 | 46.9 | 17.7 |
| 2 3 −4 | 1.9703 | 46.03 | 2 | 66.4 | 0.5 | 41.4 | 13.8 |
| 4 1 −2 | 1.9616 | 46.24 | 2 | 122.7 | 1.6 | 55.9 | 24.9 |
| 4 −4 0 | 1.9558 | 46.39 | 2 | 314.9 | 10.8 | 69.7 | 38.6 |
| 1 1 3 | 1.9481 | 46.58 | 2 | 101.5 | 1.1 | 43.2 | 14.7 |
| −3 4 1 | 1.9452 | 46.66 | 2 | 206.1 | 4.5 | 43.3 | 14.8 |
| 3 2 −4 | 1.9279 | 47.10 | 2 | 174.3 | 3.2 | 44.3 | 15.2 |
| 2 −4 4 | 1.9243 | 47.19 | 2 | 201.2 | 4.2 | 53.4 | 22.0 |
| −3 1 4 | 1.9194 | 47.32 | 2 | 191.1 | 3.8 | 47.8 | 17.5 |
| 4 1 −3 | 1.9180 | 47.36 | 2 | 173.9 | 3.1 | 43.5 | 14.5 |
| 1 −5 2 | 1.8963 | 47.93 | 2 | 74.2 | 0.6 | 40.1 | 12.1 |
| −4 2 3 | 1.8919 | 48.05 | 2 | 164.7 | 2.7 | 77.9 | 45.4 |
| 2 −5 3 | 1.8842 | 48.26 | 2 | 286.3 | 8.1 | 60.3 | 27.0 |
| 1 3 −5 | 1.8842 | 48.26 | 2 | 160.4 | 2.5 | 53.5 | 21.3 |
| 1 4 −1 | 1.8630 | 48.85 | 2 | 325.1 | 10.2 | 62.6 | 28.5 |
| 3 −5 1 | 1.8562 | 49.04 | 2 | 116.6 | 1.3 | 40.6 | 11.9 |
| 3 −1 3 | 1.8510 | 49.19 | 2 | 209.7 | 4.2 | 62.8 | 28.4 |
| −1 4 1 | 1.8509 | 49.19 | 2 | 128.6 | 1.6 | 45.8 | 15.1 |
| 1 0 4 | 1.8381 | 49.55 | 2 | 141.7 | 1.9 | 48.9 | 17.0 |
| −4 4 1 | 1.8375 | 49.57 | 2 | 123.5 | 1.4 | 41.9 | 12.5 |
| 3 2 0 | 1.8251 | 49.93 | 2 | 249.5 | 5.7 | 78.0 | 42.6 |
| −5 2 2 | 1.8220 | 50.02 | 2 | 317.9 | 9.2 | 70.0 | 34.2 |
| 0 1 4 | 1.7740 | 51.47 | 2 | 144.8 | 1.8 | 43.4 | 12.6 |
| 3 −4 4 | 1.7458 | 52.37 | 2 | 194.0 | 3.1 | 42.9 | 11.9 |
| −5 1 3 | 1.7400 | 52.55 | 2 | 128.1 | 1.3 | 43.7 | 12.3 |
| 1 4 −5 | 1.7288 | 52.92 | 2 | 245.7 | 4.9 | 48.6 | 15.0 |
| 5 0 −1 | 1.7171 | 53.31 | 2 | 279.5 | 6.2 | 48.8 | 15.0 |
| −5 3 2 | 1.7166 | 53.33 | 2 | 191.3 | 2.9 | 53.2 | 17.8 |
| −3 2 4 | 1.7148 | 53.39 | 2 | 240.3 | 4.5 | 54.8 | 18.9 |
| −2 4 2 | 1.6910 | 54.20 | 2 | 212.6 | 3.4 | 53.5 | 17.6 |
| 3 −2 4 | 1.6892 | 54.26 | 2 | 99.7 | 0.8 | 57.4 | 20.2 |
| −1 3 3 | 1.6534 | 55.54 | 2 | 176.5 | 2.2 | 47.7 | 13.4 |
| 3 0 3 | 1.6406 | 56.01 | 2 | 156.1 | 1.7 | 62.3 | 22.6 |
| 1 5 −4 | 1.6180 | 56.86 | 2 | 253.0 | 4.4 | 52.9 | 15.9 |
| 2 −2 5 | 1.6157 | 56.95 | 2 | 244.3 | 4.1 | 56.0 | 17.7 |
| 3 3 −5 | 1.6105 | 57.15 | 2 | 225.1 | 3.4 | 48.0 | 13.0 |
| 0 3 −6 | 1.6048 | 57.37 | 2 | 268.9 | 4.8 | 63.6 | 22.7 |
| 4 1 1 | 1.5799 | 58.36 | 2 | 133.8 | 1.2 | 56.8 | 17.6 |
| 5 −5 0 | 1.5647 | 58.99 | 2 | 259.5 | 4.2 | 48.2 | 12.5 |
| −5 4 2 | 1.5590 | 59.22 | 2 | 121.0 | 0.9 | 58.4 | 18.2 |
| 5 1 −4 | 1.5413 | 59.97 | 2 | 207.8 | 2.6 | 60.5 | 19.1 |
| 2 −1 5 | 1.4980 | 61.89 | 2 | 227.3 | 2.9 | 50.8 | 12.9 |
| 5 −5 3 | 1.4654 | 63.43 | 2 | 169.3 | 1.5 | 55.6 | 14.9 |
| −2 5 2 | 1.4096 | 66.25 | 2 | 196.6 | 1.9 | 65.3 | 19.3 |
| 6 0 −4 | 1.3970 | 66.92 | 2 | 196.1 | 1.8 | 71.8 | 23.0 |
| 5 0 2 | 1.3446 | 69.91 | 2 | 132.5 | 0.8 | 58.9 | 14.6 |

### Limits

As a test, six supercells were drawn from the harmonic phonons' own distribution of displacements, with zero-point motion. This is the rms force that the harmonic constants miss in them, as a share of the whole, at the first of 100, 300 and 600 K where it passes 40%. A large share need not shift an element's mean frequency much.

| T (K) | All atoms of S167 | C | F | Na | Si | Mn | Se | Pt | Pb |
| --- | --- | --- | --- | --- | --- | --- | --- | --- | --- |
| 100 | 32% | 24% | 39% | 42% | 20% | 19% | 23% | 19% | 26% |
| 300 | 78% | 39% | 81% | 98% | 35% | 21% | 35% | 23% | 47% |

Texture, absorption, anomalous scattering and diffuse scattering are left out. No thermal expansion could be calculated for S167, so its cell is the static one, and a warm sample's lines would shift. The neutron pattern is the nuclei's alone, with no magnetic lines. With the force constants interpolated between the supercell's own wave vectors, S167 has imaginary modes down to 0.70i THz, which are left out of any sum that meets them. At Γ, where nothing is interpolated, the lowest is 0.70i THz. So the structure may distort when cold, and values that hang on the lowest modes are unsure. In S167 78% of the rms force at 300 K isn't harmonic, so its values at that temperature and above are rough. For Na in S167 42% of the rms force isn't harmonic at 100 K, so that element's motion is rough from there. No separate long-range electric term is added to the phonons, so the splitting of longitudinal from transverse optical modes is missing at Γ and rough near it. Fluorescence from Mn would raise the background at this wavelength (copper Kα₁).

## Local structure and the atoms' vibrations of polymorph S167

The phonons here are calculated in the learned interatomic potential that was used for the structure search.

Total scattering and X-ray absorption fine structure see distances between atoms, blurred by vibration. Neighbours tend to move together, so the blur is less than their separate motions would give. For two atoms joined by the unit vector d, the mean square relative displacement is σ² = d·U₁·d + d·U₂·d − 2⟨(d·u₁)(d·u₂)⟩, where U is an atom's own mean square displacement and the last term is summed over all the phonons with their phases.

### Polymorph S167

The phonons are the learned potential's, from a supercell of 400 atoms and a mesh of 6×8×6 wave vectors. Distances are those of its static structure, with no thermal expansion.

#### Near contacts

Each row is a set of contacts that symmetry makes equal, in the first shell of its two elements. Two elements are listed if their shortest distance is within 1.25 times the larger of their nearest-neighbour distances. A shell ends at the widest gap in their distances that begins within 1.35 times the shortest. σ² is in Å². The last column is the share of the two atoms' separate motion at 300 K that their moving together removes.

| Pair | Length (Å) | In the primitive cell | σ² at 20 K | σ² at 100 K | σ² at 200 K | σ² at 300 K | σ² at 450 K | σ² at 600 K | Correlation |
| --- | --- | --- | --- | --- | --- | --- | --- | --- | --- |
| C–F | 1.311 | 1 | 0.0019 | 0.0019 | 0.0019 | 0.0019 | 0.0020 | 0.0022 | 98% |
| C–F | 1.311 | 1 | 0.0019 | 0.0019 | 0.0019 | 0.0019 | 0.0020 | 0.0022 | 99% |
| C–F | 1.319 | 1 | 0.0019 | 0.0020 | 0.0020 | 0.0021 | 0.0022 | 0.0024 | 99% |
| C–F | 1.323 | 1 | 0.0020 | 0.0020 | 0.0020 | 0.0021 | 0.0023 | 0.0025 | 99% |
| Na–F | 2.229 | 1 | 0.0062 | 0.0070 | 0.0097 | 0.0131 | 0.0186 | 0.0243 | 82% |
| Na–F | 2.236 | 1 | 0.0059 | 0.0066 | 0.0090 | 0.0121 | 0.0171 | 0.0223 | 79% |
| Na–F | 2.247 | 1 | 0.0062 | 0.0077 | 0.0111 | 0.0152 | 0.0217 | 0.0285 | 74% |
| Na–F | 2.254 | 1 | 0.0064 | 0.0087 | 0.0134 | 0.0188 | 0.0272 | 0.0358 | 69% |
| Na–F | 2.261 | 1 | 0.0062 | 0.0078 | 0.0117 | 0.0162 | 0.0233 | 0.0306 | 64% |
| Na–F | 2.267 | 1 | 0.0061 | 0.0078 | 0.0114 | 0.0156 | 0.0224 | 0.0294 | 69% |
| Na–F | 2.269 | 1 | 0.0068 | 0.0082 | 0.0121 | 0.0167 | 0.0240 | 0.0315 | 87% |
| Na–F | 2.282 | 1 | 0.0068 | 0.0088 | 0.0134 | 0.0187 | 0.0271 | 0.0356 | 84% |
| Na–F | 2.288 | 1 | 0.0072 | 0.0089 | 0.0133 | 0.0184 | 0.0266 | 0.0349 | 68% |
| Na–F | 2.324 | 1 | 0.0073 | 0.0090 | 0.0136 | 0.0189 | 0.0273 | 0.0359 | 73% |
| Na–F | 2.324 | 1 | 0.0076 | 0.0099 | 0.0153 | 0.0214 | 0.0311 | 0.0409 | 69% |
| Na–F | 2.337 | 1 | 0.0076 | 0.0098 | 0.0152 | 0.0214 | 0.0310 | 0.0409 | 79% |
| Na–F | 2.366 | 1 | 0.0080 | 0.0116 | 0.0188 | 0.0268 | 0.0391 | 0.0517 | 54% |
| Na–F | 2.367 | 1 | 0.0097 | 0.0168 | 0.0292 | 0.0424 | 0.0626 | 0.0830 | 57% |
| Na–F | 2.385 | 1 | 0.0092 | 0.0156 | 0.0267 | 0.0386 | 0.0569 | 0.0754 | 63% |
| Na–F | 2.417 | 1 | 0.0105 | 0.0166 | 0.0281 | 0.0407 | 0.0600 | 0.0794 | 45% |
| Na–F | 2.417 | 1 | 0.0095 | 0.0140 | 0.0232 | 0.0333 | 0.0490 | 0.0648 | 46% |
| Na–F | 2.428 | 1 | 0.0093 | 0.0139 | 0.0230 | 0.0329 | 0.0483 | 0.0639 | 48% |
| Na–F | 2.472 | 1 | 0.0106 | 0.0169 | 0.0287 | 0.0415 | 0.0613 | 0.0812 | 40% |
| Na–F | 2.473 | 1 | 0.0109 | 0.0211 | 0.0380 | 0.0557 | 0.0825 | 0.1095 | 65% |
| Na–F | 2.555 | 1 | 0.0134 | 0.0276 | 0.0501 | 0.0736 | 0.1093 | 0.1453 | 6% |
| Si–F | 1.650 | 1 | 0.0020 | 0.0021 | 0.0022 | 0.0024 | 0.0028 | 0.0033 | 95% |
| Si–F | 1.660 | 1 | 0.0021 | 0.0021 | 0.0021 | 0.0023 | 0.0027 | 0.0032 | 95% |
| Si–F | 1.675 | 1 | 0.0021 | 0.0022 | 0.0022 | 0.0024 | 0.0028 | 0.0033 | 93% |
| Si–F | 1.709 | 1 | 0.0025 | 0.0026 | 0.0028 | 0.0032 | 0.0040 | 0.0049 | 93% |
| Si–F | 1.713 | 1 | 0.0024 | 0.0025 | 0.0027 | 0.0030 | 0.0037 | 0.0046 | 94% |
| Si–F | 1.721 | 1 | 0.0026 | 0.0027 | 0.0029 | 0.0033 | 0.0042 | 0.0052 | 91% |
| Mn–F | 1.771 | 1 | 0.0019 | 0.0019 | 0.0020 | 0.0022 | 0.0027 | 0.0032 | 93% |
| Mn–F | 1.799 | 1 | 0.0020 | 0.0021 | 0.0022 | 0.0025 | 0.0030 | 0.0037 | 94% |
| Mn–F | 1.807 | 1 | 0.0020 | 0.0021 | 0.0022 | 0.0024 | 0.0029 | 0.0036 | 94% |
| Mn–F | 1.816 | 1 | 0.0021 | 0.0022 | 0.0023 | 0.0026 | 0.0032 | 0.0040 | 94% |
| Mn–F | 1.821 | 1 | 0.0021 | 0.0022 | 0.0024 | 0.0027 | 0.0033 | 0.0041 | 93% |
| Mn–F | 1.839 | 1 | 0.0023 | 0.0023 | 0.0025 | 0.0028 | 0.0036 | 0.0044 | 92% |
| Se–F | 1.702 | 1 | 0.0016 | 0.0016 | 0.0017 | 0.0018 | 0.0022 | 0.0026 | 96% |
| Se–F | 1.734 | 1 | 0.0018 | 0.0020 | 0.0023 | 0.0026 | 0.0034 | 0.0042 | 97% |
| Se–F | 1.806 | 1 | 0.0021 | 0.0021 | 0.0023 | 0.0027 | 0.0034 | 0.0042 | 97% |
| Se–F | 1.835 | 1 | 0.0024 | 0.0026 | 0.0031 | 0.0038 | 0.0051 | 0.0065 | 95% |
| Se–F | 2.137 | 1 | 0.0055 | 0.0101 | 0.0173 | 0.0249 | 0.0367 | 0.0486 | 71% |
| Pt–F | 1.897 | 1 | 0.0015 | 0.0015 | 0.0016 | 0.0017 | 0.0021 | 0.0025 | 96% |
| Pt–F | 1.921 | 1 | 0.0016 | 0.0016 | 0.0017 | 0.0019 | 0.0023 | 0.0028 | 95% |
| Pt–F | 1.921 | 1 | 0.0016 | 0.0017 | 0.0017 | 0.0019 | 0.0023 | 0.0028 | 96% |
| Pt–F | 1.921 | 1 | 0.0016 | 0.0016 | 0.0017 | 0.0019 | 0.0023 | 0.0028 | 95% |
| Pt–F | 1.924 | 1 | 0.0017 | 0.0017 | 0.0018 | 0.0019 | 0.0024 | 0.0029 | 94% |
| Pt–F | 1.926 | 1 | 0.0017 | 0.0017 | 0.0017 | 0.0019 | 0.0024 | 0.0029 | 95% |
| Pt–F | 1.932 | 1 | 0.0017 | 0.0017 | 0.0017 | 0.0019 | 0.0023 | 0.0029 | 95% |
| Pt–F | 1.934 | 1 | 0.0017 | 0.0017 | 0.0018 | 0.0020 | 0.0024 | 0.0030 | 95% |
| Pt–F | 1.935 | 1 | 0.0017 | 0.0017 | 0.0018 | 0.0021 | 0.0025 | 0.0031 | 95% |
| Pt–F | 1.936 | 1 | 0.0017 | 0.0017 | 0.0018 | 0.0020 | 0.0024 | 0.0030 | 94% |
| Pt–F | 1.943 | 1 | 0.0017 | 0.0017 | 0.0018 | 0.0021 | 0.0025 | 0.0031 | 93% |
| Pt–F | 1.964 | 1 | 0.0018 | 0.0018 | 0.0020 | 0.0022 | 0.0028 | 0.0035 | 94% |
| Pb–F | 2.188 | 1 | 0.0025 | 0.0027 | 0.0034 | 0.0043 | 0.0058 | 0.0074 | 91% |
| Pb–F | 2.195 | 1 | 0.0026 | 0.0028 | 0.0034 | 0.0043 | 0.0059 | 0.0076 | 91% |
| Pb–F | 2.204 | 1 | 0.0028 | 0.0030 | 0.0037 | 0.0048 | 0.0065 | 0.0084 | 89% |
| Pb–F | 2.257 | 1 | 0.0032 | 0.0036 | 0.0047 | 0.0062 | 0.0087 | 0.0113 | 84% |
| Pb–F | 2.266 | 1 | 0.0035 | 0.0042 | 0.0058 | 0.0078 | 0.0111 | 0.0145 | 85% |
| Pb–F | 2.373 | 1 | 0.0034 | 0.0050 | 0.0080 | 0.0112 | 0.0162 | 0.0213 | 80% |
| Pb–F | 2.382 | 1 | 0.0034 | 0.0044 | 0.0067 | 0.0092 | 0.0132 | 0.0173 | 83% |
| Pb–F | 2.391 | 1 | 0.0048 | 0.0071 | 0.0114 | 0.0162 | 0.0237 | 0.0313 | 72% |
| Pb–F | 2.422 | 1 | 0.0047 | 0.0066 | 0.0104 | 0.0147 | 0.0214 | 0.0283 | 60% |
| Pb–F | 2.424 | 1 | 0.0048 | 0.0068 | 0.0109 | 0.0154 | 0.0225 | 0.0297 | 71% |
| Pb–F | 2.459 | 1 | 0.0043 | 0.0060 | 0.0096 | 0.0136 | 0.0198 | 0.0261 | 76% |
| Pb–F | 2.512 | 1 | 0.0050 | 0.0068 | 0.0109 | 0.0154 | 0.0225 | 0.0297 | 72% |
| Pb–F | 2.549 | 1 | 0.0054 | 0.0079 | 0.0129 | 0.0184 | 0.0270 | 0.0358 | 61% |
| Pb–F | 2.557 | 1 | 0.0044 | 0.0073 | 0.0123 | 0.0177 | 0.0260 | 0.0344 | 55% |
| Pb–F | 2.598 | 1 | 0.0049 | 0.0085 | 0.0145 | 0.0210 | 0.0309 | 0.0409 | 60% |
| Pb–F | 2.618 | 1 | 0.0056 | 0.0090 | 0.0151 | 0.0217 | 0.0320 | 0.0423 | 65% |
| Pb–F | 2.654 | 1 | 0.0054 | 0.0086 | 0.0143 | 0.0206 | 0.0303 | 0.0400 | 65% |
| Pb–F | 2.719 | 1 | 0.0056 | 0.0087 | 0.0147 | 0.0211 | 0.0311 | 0.0412 | 58% |
| Pb–F | 2.727 | 1 | 0.0064 | 0.0115 | 0.0203 | 0.0295 | 0.0436 | 0.0579 | 48% |
| Pb–F | 2.731 | 1 | 0.0052 | 0.0098 | 0.0172 | 0.0249 | 0.0368 | 0.0488 | 47% |
| Pb–F | 2.781 | 1 | 0.0064 | 0.0106 | 0.0184 | 0.0267 | 0.0395 | 0.0523 | 62% |
| Pb–F | 2.786 | 1 | 0.0073 | 0.0141 | 0.0252 | 0.0369 | 0.0547 | 0.0726 | 42% |
| Pb–F | 2.823 | 1 | 0.0068 | 0.0120 | 0.0210 | 0.0305 | 0.0452 | 0.0600 | 49% |
| Pb–F | 2.834 | 1 | 0.0085 | 0.0217 | 0.0408 | 0.0603 | 0.0899 | 0.1196 | 26% |
| Pb–F | 2.836 | 1 | 0.0091 | 0.0246 | 0.0466 | 0.0690 | 0.1028 | 0.1368 | 36% |
| Pb–F | 2.864 | 1 | 0.0066 | 0.0197 | 0.0374 | 0.0553 | 0.0824 | 0.1096 | 5% |
| Pb–F | 2.885 | 1 | 0.0075 | 0.0142 | 0.0255 | 0.0373 | 0.0553 | 0.0735 | 41% |
| Pb–F | 2.895 | 1 | 0.0061 | 0.0103 | 0.0177 | 0.0257 | 0.0379 | 0.0502 | 41% |
| Pb–F | 2.916 | 1 | 0.0075 | 0.0154 | 0.0279 | 0.0410 | 0.0609 | 0.0809 | 23% |
| Pb–F | 2.930 | 1 | 0.0088 | 0.0193 | 0.0356 | 0.0525 | 0.0781 | 0.1038 | 16% |

Where a shell is narrow, a measurement sees its thermal σ² and the static variance of its lengths added together. By kind, and split at any gap of over 0.2 Å, these are:

| Pair | Contacts in the primitive cell | Mean length (Å) | Static variance (Å²) | Thermal σ² at 20 K (Å²) | At 300 K | Range of lengths (Å) | Range of σ² at 300 K |
| --- | --- | --- | --- | --- | --- | --- | --- |
| C–F | 4 | 1.316 | 0.0000 | 0.0019 | 0.0020 | 1.311 to 1.323 | 0.0019 to 0.0021 |
| Na–F | 21 | 2.343 | 0.0079 | 0.0082 | 0.0282 | 2.229 to 2.555 | 0.0121 to 0.0736 |
| Si–F | 6 | 1.688 | 0.0008 | 0.0023 | 0.0028 | 1.650 to 1.721 | 0.0023 to 0.0033 |
| Mn–F | 6 | 1.809 | 0.0004 | 0.0021 | 0.0025 | 1.771 to 1.839 | 0.0022 to 0.0028 |
| Se–F from 1.70 Å | 4 | 1.769 | 0.0029 | 0.0020 | 0.0027 | 1.702 to 1.835 | 0.0018 to 0.0038 |
| Se–F from 2.14 Å | 1 | 2.137 | 0.0000 | 0.0055 | 0.0249 | 2.137 to 2.137 | 0.0249 to 0.0249 |
| Pt–F | 12 | 1.929 | 0.0002 | 0.0017 | 0.0020 | 1.897 to 1.964 | 0.0017 to 0.0022 |
| Pb–F | 30 | 2.593 | 0.0560 | 0.0054 | 0.0244 | 2.188 to 2.930 | 0.0043 to 0.0690 |

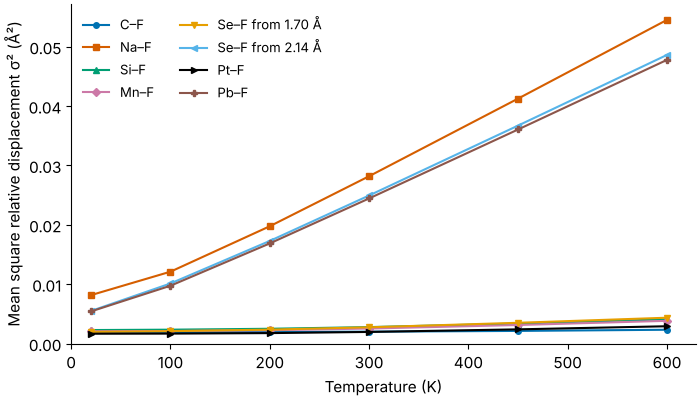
The mean σ² of each kind of near contact in S167. A stiff bond has a small value that rises slowly.

#### Pair distribution

Every pair within 13.5 Å adds a Gaussian of variance σ² at its distance. With ρᵢⱼ(r) the pairs of two elements per Å and per atom, each counted from both of its atoms, ρ the atoms per Å³ and w an element's weight, G(r) = Σ wᵢ·wⱼ·ρᵢⱼ(r)/(⟨w⟩²·r) − 4πr·ρ. Here ρ = 1/14.220. For X-rays w is taken as the atomic number, and for neutrons it is the natural element's scattering length in pymatgen's table. That length is negative for Mn, whose pairs with the other elements give negative peaks. At 300 K, in 1/Å²:

| r (Å) | X-rays | neutrons |
| --- | --- | --- |
| 1.20 | −1.05 | −1.01 |
| 1.30 | −0.99 | 0.00 |
| 1.40 | −1.21 | −1.04 |
| 1.50 | −1.32 | −1.32 |
| 1.60 | −1.27 | −1.14 |
| 1.70 | −0.72 | −0.41 |
| 1.80 | −0.47 | −1.48 |
| 1.90 | 2.22 | 1.27 |
| 2.00 | −0.35 | −0.54 |
| 2.10 | −1.19 | −0.71 |
| 2.20 | −0.35 | 0.12 |
| 2.30 | −0.36 | 0.36 |
| 2.40 | −0.27 | 0.94 |
| 2.50 | −0.33 | 0.88 |
| 2.60 | −0.38 | 1.08 |
| 2.70 | −0.44 | 1.29 |
| 2.80 | −0.65 | 1.02 |
| 2.90 | −0.98 | 0.40 |
| 3.00 | −1.29 | −0.11 |
| 3.10 | −1.50 | −0.48 |
| 3.20 | −1.58 | −0.77 |
| 3.30 | −1.35 | −0.85 |
| 3.40 | −0.61 | −0.83 |
| 3.50 | 0.34 | −0.87 |
| 3.60 | 0.80 | −0.62 |
| 3.70 | 1.00 | −0.64 |
| 3.80 | 1.65 | −0.29 |
| 3.90 | 1.95 | 0.00 |
| 4.00 | 1.75 | −0.08 |
| 4.10 | 1.76 | 0.07 |
| 4.20 | 1.90 | 0.21 |
| 4.30 | 1.80 | 0.27 |
| 4.40 | 0.76 | 0.17 |
| 4.50 | −0.08 | 0.08 |
| 4.60 | −0.31 | 0.14 |
| 4.70 | −0.24 | 0.31 |
| 4.80 | −0.05 | 0.53 |
| 4.90 | 0.01 | 0.70 |
| 5.00 | −0.15 | 0.73 |
| 5.10 | −0.40 | 0.61 |
| 5.20 | −0.67 | 0.40 |
| 5.30 | −1.00 | 0.13 |
| 5.40 | −1.30 | −0.12 |
| 5.50 | −1.38 | −0.29 |
| 5.60 | −1.29 | −0.34 |
| 5.70 | −1.21 | −0.32 |
| 5.80 | −1.17 | −0.29 |
| 5.90 | −1.08 | −0.24 |
| 6.00 | −0.86 | −0.16 |
| 6.10 | −0.51 | −0.08 |
| 6.20 | −0.13 | −0.03 |
| 6.30 | 0.16 | −0.01 |
| 6.40 | 0.30 | −0.01 |
| 6.50 | 0.34 | 0.01 |
| 6.60 | 0.35 | 0.03 |
| 6.70 | 0.36 | 0.06 |
| 6.80 | 0.35 | 0.09 |
| 6.90 | 0.34 | 0.14 |
| 7.00 | 0.35 | 0.21 |
| 7.10 | 0.39 | 0.24 |
| 7.20 | 0.46 | 0.22 |
| 7.30 | 0.49 | 0.13 |
| 7.40 | 0.36 | −0.02 |
| 7.50 | 0.08 | −0.19 |
| 7.60 | −0.22 | −0.33 |
| 7.70 | −0.43 | −0.38 |
| 7.80 | −0.52 | −0.32 |
| 7.90 | −0.51 | −0.20 |
| 8.00 | −0.42 | −0.07 |

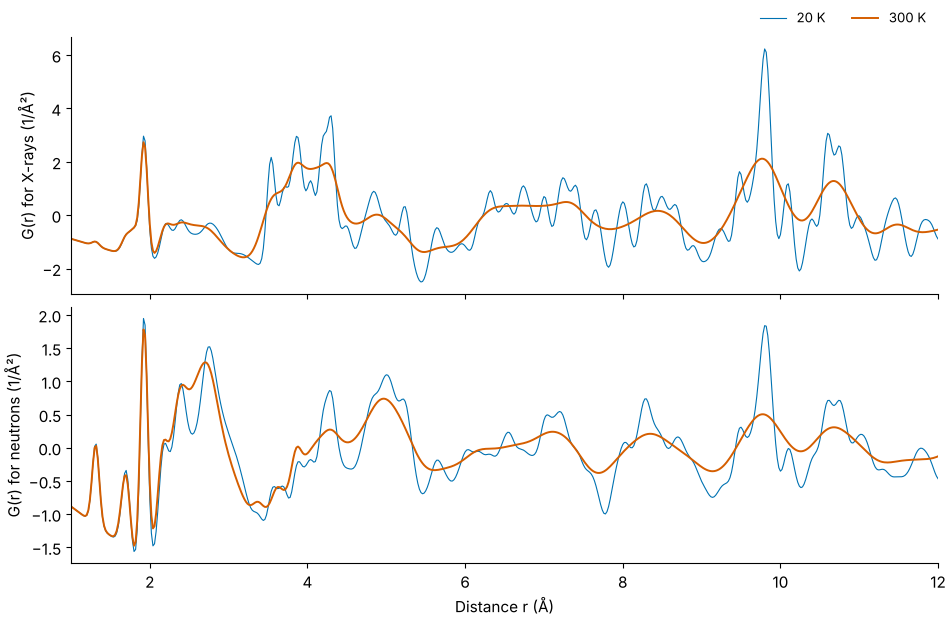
The reduced pair distribution function of S167 at 20 and 300 K, weighted for X-rays and for neutrons. The peaks' widths come from harmonic vibration alone, with no instrument's blur.

#### Kinetic energies and isotopes

An atom's kinetic energy K is half of its share of every mode's energy, and its mean force constant is its mass times its mean square angular frequency. K exceeds the classical 3kT/2 by an amount that, when hot, goes as the force constant over the mass, so among one element's sites the stiffest draws the heavy isotopes most. Modes too soft to count elsewhere are given their classical energy here. For a nominal isotope one unit heavier than the element's mean mass m, whether or not it has one, ln β = (K/kT − 3/2)/(m + 1), to first order in the mass. For the first site below at 300 K that is (104.433/25.852 − 1.5)/(12.01 + 1) = 195.19×10⁻³. Between two phases at equilibrium the difference of their 1000 ln β is the vibrational part of the fractionation, per thousand. In the heaviest elements the nucleus's size matters more.

| Element | Atoms | Nearest neighbour (Å) | K at 20 K (meV) | K at 300 K | K at 600 K | Force constant (N/m) | 1000 ln β at 300 K | At 600 K |
| --- | --- | --- | --- | --- | --- | --- | --- | --- |
| C | 1 | 1.311 | 98.986 | 104.433 | 120.504 | 937 | 195.19 | 63.84 |
| F | 1 | 1.799 | 28.855 | 47.657 | 82.305 | 147 | 17.17 | 4.59 |
| F | 1 | 1.921 | 29.585 | 48.295 | 82.683 | 159 | 18.41 | 4.96 |
| F | 1 | 1.709 | 31.774 | 49.301 | 83.197 | 174 | 20.35 | 5.46 |
| F | 1 | 1.650 | 32.669 | 50.341 | 83.877 | 197 | 22.37 | 6.11 |
| F | 1 | 1.311 | 37.044 | 55.942 | 87.661 | 329 | 33.20 | 9.77 |
| F | 1 | 2.266 | 22.036 | 43.371 | 79.912 | 72 | 8.88 | 2.28 |
| F | 1 | 1.816 | 29.107 | 47.438 | 82.153 | 142 | 16.75 | 4.45 |
| F | 1 | 1.702 | 34.816 | 51.595 | 84.568 | 219 | 24.79 | 6.78 |
| F | 1 | 1.934 | 29.507 | 48.031 | 82.517 | 153 | 17.90 | 4.80 |
| F | 1 | 1.935 | 28.257 | 47.819 | 82.423 | 151 | 17.49 | 4.71 |
| F | 1 | 1.921 | 29.003 | 48.151 | 82.611 | 157 | 18.13 | 4.89 |
| F | 1 | 1.926 | 30.471 | 48.516 | 82.786 | 162 | 18.84 | 5.06 |
| F | 1 | 1.897 | 30.239 | 49.029 | 83.134 | 174 | 19.83 | 5.39 |
| F | 1 | 1.936 | 30.994 | 48.677 | 82.864 | 164 | 19.15 | 5.13 |
| F | 1 | 1.771 | 28.660 | 47.941 | 82.500 | 153 | 17.72 | 4.78 |
| F | 1 | 1.734 | 29.743 | 48.815 | 82.994 | 169 | 19.41 | 5.26 |
| F | 1 | 1.807 | 30.071 | 48.091 | 82.522 | 153 | 18.01 | 4.80 |
| F | 1 | 1.806 | 27.187 | 47.171 | 82.031 | 138 | 16.23 | 4.33 |
| F | 1 | 1.921 | 31.207 | 48.907 | 83.008 | 169 | 19.59 | 5.27 |
| F | 1 | 1.943 | 30.660 | 48.348 | 82.668 | 158 | 18.51 | 4.94 |
| F | 1 | 1.323 | 35.872 | 55.237 | 87.166 | 311 | 31.84 | 9.29 |
| F | 1 | 1.319 | 36.779 | 55.447 | 87.296 | 315 | 32.24 | 9.42 |
| F | 1 | 1.660 | 32.103 | 50.075 | 83.721 | 192 | 21.85 | 5.96 |
| F | 1 | 1.675 | 32.973 | 50.151 | 83.723 | 192 | 22.00 | 5.96 |
| F | 1 | 1.721 | 31.098 | 48.880 | 82.956 | 167 | 19.54 | 5.22 |
| F | 1 | 1.713 | 31.804 | 49.193 | 83.129 | 172 | 20.15 | 5.39 |
| F | 1 | 1.839 | 26.995 | 46.394 | 81.576 | 124 | 14.73 | 3.89 |
| F | 1 | 2.137 | 21.809 | 43.467 | 79.974 | 74 | 9.07 | 2.34 |
| F | 1 | 1.821 | 29.007 | 47.353 | 82.109 | 140 | 16.59 | 4.40 |
| F | 1 | 1.835 | 25.485 | 46.194 | 81.479 | 121 | 14.34 | 3.79 |
| F | 1 | 1.311 | 36.444 | 55.773 | 87.561 | 325 | 32.87 | 9.68 |
| F | 1 | 2.188 | 22.126 | 44.271 | 80.431 | 88 | 10.63 | 2.78 |
| F | 1 | 1.964 | 28.143 | 47.234 | 82.059 | 139 | 16.36 | 4.36 |
| F | 1 | 1.932 | 29.437 | 48.162 | 82.601 | 156 | 18.15 | 4.88 |
| F | 1 | 1.924 | 29.419 | 48.070 | 82.550 | 155 | 17.97 | 4.83 |
| F | 1 | 2.204 | 23.255 | 44.122 | 80.315 | 84 | 10.34 | 2.67 |
| Na | 1 | 2.247 | 15.087 | 41.185 | 78.782 | 45 | 3.88 | 0.99 |
| Na | 1 | 2.229 | 16.042 | 41.316 | 78.847 | 47 | 4.09 | 1.04 |
| Na | 1 | 2.254 | 13.345 | 40.574 | 78.467 | 33 | 2.90 | 0.73 |
| Na | 1 | 2.261 | 14.576 | 40.763 | 78.562 | 37 | 3.20 | 0.81 |
| Si | 1 | 1.650 | 53.384 | 63.650 | 91.624 | 658 | 33.08 | 9.36 |
| Mn | 1 | 1.771 | 36.175 | 52.586 | 85.106 | 680 | 9.55 | 2.61 |
| Se | 1 | 1.702 | 24.920 | 46.909 | 81.953 | 567 | 3.93 | 1.06 |
| Pt | 1 | 1.897 | 18.302 | 44.164 | 80.457 | 923 | 1.06 | 0.29 |
| Pt | 1 | 1.921 | 18.414 | 44.276 | 80.522 | 944 | 1.08 | 0.29 |
| Pb | 1 | 2.257 | 7.510 | 39.447 | 77.896 | 112 | 0.12 | 0.03 |
| Pb | 1 | 2.195 | 7.806 | 39.597 | 77.974 | 138 | 0.15 | 0.04 |
| Pb | 1 | 2.266 | 7.092 | 39.413 | 77.879 | 107 | 0.12 | 0.03 |
| Pb | 1 | 2.188 | 7.486 | 39.462 | 77.904 | 115 | 0.13 | 0.03 |

### Limits

As a test, six supercells were drawn from the harmonic phonons' own distribution of displacements, with zero-point motion. This is the rms force that the harmonic constants miss in them, as a share of the whole, at the first of 100, 300 and 600 K where it passes 40%. A large share need not shift an element's mean frequency much.

| T (K) | All atoms of S167 | C | F | Na | Si | Mn | Se | Pt | Pb |
| --- | --- | --- | --- | --- | --- | --- | --- | --- | --- |
| 100 | 32% | 24% | 39% | 42% | 20% | 19% | 23% | 19% | 26% |
| 300 | 78% | 39% | 81% | 98% | 35% | 21% | 35% | 23% | 47% |

The motion is harmonic, so the peaks are symmetric. These values have no error bar of their own. With the force constants interpolated between the supercell's own wave vectors, S167 has imaginary modes down to 0.70i THz, which are left out of any sum that meets them. At Γ, where nothing is interpolated, the lowest is 0.70i THz. So the structure may distort when cold, and values that hang on the lowest modes are unsure. The potential has no spins, so magnetic order, its heat capacity and its coupling to the lattice are left out. In S167 78% of the rms force at 300 K isn't harmonic, so its values at that temperature and above are rough. For Na in S167 42% of the rms force isn't harmonic at 100 K, so that element's motion is rough from there. No separate long-range electric term is added to the phonons, so the splitting of longitudinal from transverse optical modes is missing at Γ and rough near it. The Na–F shell has no clear end, as the next distance after 2.555 Å is 2.769 Å. The Pb–F shell has no clear end, as the next distance after 2.930 Å is 3.064 Å.
